# Simulated properties of Na2Li2TiSiF12, polymorph F3

The nominal charges in Na2Li2TiSiF12 are Na +1, Li +1, Ti +4, Si +4 and F -1. A structure search gave the polymorphs and their orderings their names. “The learned potential” is the interatomic potential of that search. PET-MAD and PET-OMat are open learned potentials, and are named wherever they're used. Our DFT code, like VASP, is a plane-wave DFT code. These logs supplement a report on the compound, whose other calculations supply the inputs that aren't derived here.

S20, one ordering of polymorph F3, as relaxed in r²SCAN+rVV10 with no U, in fractional coordinates:
P2; a 4.757, b 8.631, c 4.979, α 90.0, β 90.0, γ 90.0
Na 1c 0.500 0.898 0.000
Na 1d 0.500 0.414 0.500
Li 1a 0.000 0.579 0.000
Li 1b 0.000 0.065 0.500
Ti 1a 0.000 0.240 0.000
Si 1b 0.000 0.739 0.500
F 2e 0.778 0.090 0.832
F 2e 0.777 0.401 0.867
F 2e 0.794 0.734 0.778
F 2e 0.219 0.229 0.689
F 2e 0.798 0.601 0.350
F 2e 0.798 0.880 0.364
Na has 6 F at 2.26–2.31 Å; Li has 6 F at 1.98–2.00 Å; Ti has 6 F at 1.87 Å; Si has 6 F at 1.70 Å.
By those neighbours, no two Na share an anion; no two Li share an anion; no two Ti share an anion; no two Si share an anion. All the bonds between cations and anions together form a three-dimensional network.

F3-3, one ordering of polymorph F3, as relaxed in r²SCAN+rVV10 with no U, in fractional coordinates:
C2; a 10.727, b 8.630, c 4.983, α 90.0, β 117.6, γ 90.0
Na 4c 0.252 0.704 0.751
Li 2a 0.000 0.528 0.000
Li 2b 0.000 0.046 0.500
Ti 2a 0.000 0.869 0.000
Si 2b 0.000 0.372 0.500
F 4c 0.898 0.375 0.119
F 4c 0.899 0.510 0.547
F 4c 0.888 0.708 0.021
F 4c 0.889 0.883 0.580
F 4c 0.611 0.518 0.940
F 4c 0.899 0.230 0.535
Na has 6 F at 2.24–2.33 Å; Li has 6 F at 1.96–2.01 Å; Ti has 6 F at 1.87 Å; Si has 6 F at 1.70 Å.
By those neighbours, no two Na share an anion; no two Li share an anion; no two Ti share an anion; no two Si share an anion. All the bonds between cations and anions together form a three-dimensional network.

A calculation below may use another cell or other axes, or relax the structure again.

## Vibrations at the zone centre, in DFT: polymorph F3 of Na2Li2TiSiF12

Polymorph F3 of Na2Li2TiSiF12 has several orderings, and each that is calculated stands for those nearest to it. At 300 K, ordering S20 (P2) stands for 72% of the polymorph. Orderings that stand for the other 28% weren't taken further.

### The relaxed cell

Frequencies are curvatures of the energy at its minimum, and a low one moves a lot with a small error in the structure. So the cell and the atoms were relaxed again with the settings that give the forces: r²SCAN+rVV10 in our DFT code, with projector-augmented waves up to 500 eV and a mesh of 5×5×3 k-points through Γ. All the runs here are without spin polarisation or spin–orbit coupling. Our DFT code's steps follow, between which the energy can also shift slightly as the basis follows the cell. The aim was forces under 0.004 eV/Å and stresses under 0.01 GPa.

| Step | Energy above the lowest (meV/atom) | Largest force component (eV/Å) | Pressure (GPa) |
| --- | --- | --- | --- |
| 1 | 0.040 | 0.0440 | 0.096 |
| 2 | 0.028 | 0.0269 | 0.055 |
| 3 | 0.037 | 0.0036 | 0.005 |
| 4 | 0.037 | 0.0021 | 0.000 |
| 5 | 0.000 | 0.0021 | -0.004 |

The volume went from 11.357 to 11.405 Å³ per atom. The total energy at rest is -903.8016 eV per atom, which compares only with runs of the same build and settings. The space group is P2 and the point group 2. The gap on this mesh is 5.44 eV. The primitive cell that it returned, averaged over that symmetry, has these vectors, as rows in Å. They fix the Cartesian axes x, y and z of every tensor below:

```
-4.7675   0.0000   0.0003
 0.0018   0.0000  -4.9833
 0.0000  -8.6410   0.0000
```

The conventional cell, to whose axes a, b and c the modes' labels refer, is:

```
 4.7675   0.0000  -0.0003
 0.0000   8.6410   0.0000
-0.0018   0.0000   4.9833
```

| Atom | Fractional coordinates in the primitive cell |
| --- | --- |
| Li1 | 0.00000 0.00000 0.42060 |
| Li2 | 0.00000 0.50000 0.93483 |
| F1 | 0.22196 0.16758 0.91026 |
| F2 | 0.22315 0.13239 0.59925 |
| F3 | 0.20552 0.22214 0.26621 |
| F4 | 0.78158 0.31064 0.77157 |
| F5 | 0.20104 0.65009 0.39820 |
| F6 | 0.79896 0.34991 0.39820 |
| F7 | 0.77685 0.86761 0.59925 |
| F8 | 0.79448 0.77786 0.26621 |
| F9 | 0.20104 0.63592 0.11974 |
| F10 | 0.77804 0.83242 0.91026 |
| F11 | 0.21842 0.68936 0.77157 |
| F12 | 0.79896 0.36408 0.11974 |
| Na1 | 0.50000 0.00000 0.10264 |
| Na2 | 0.50000 0.50000 0.58568 |
| Si1 | 0.00000 0.50000 0.26130 |
| Ti1 | 0.00000 0.00000 0.76038 |

### Displaced cells and force constants

Each atom that symmetry doesn't relate to an earlier one was moved by 0.015 Å, in as many directions as its site's symmetry needs, and in both senses unless symmetry turns one into the other. That takes 54 cells, where there would be 108 without symmetry. Our DFT code returned these energies in eV (at zero smearing) and forces along x, y and z in eV/Å, with the shifts in Å:

```
at rest; energy -16268.429162
Li1 0.00000 -0.00102 0.00000
Li2 0.00000 0.00137 0.00000
F1 0.00031 0.00093 0.00036
F2 0.00004 0.00067 0.00033
F3 -0.00029 0.00053 -0.00010
F4 -0.00032 -0.00047 -0.00050
F5 -0.00042 -0.00026 0.00013
F6 0.00042 -0.00026 -0.00013
F7 -0.00004 0.00067 -0.00033
F8 0.00029 0.00053 0.00010
F9 -0.00028 -0.00031 -0.00046
F10 -0.00031 0.00093 -0.00036
F11 0.00032 -0.00047 0.00050
F12 0.00028 -0.00031 0.00046
Na1 0.00000 -0.00070 0.00000
Na2 0.00000 -0.00033 0.00000
Si1 0.00000 0.00063 0.00000
Ti1 0.00000 -0.00211 0.00000

Li1 moved by -0.00725 -0.01313 0.00000; energy -16268.428713
Li1 0.01607 0.06087 0.00049
Li2 0.00044 -0.00611 0.00000
F1 0.00286 0.00940 0.00276
F2 -0.01139 -0.00219 -0.00432
F3 -0.00044 -0.00576 -0.00223
F4 -0.00161 0.00282 0.00148
F5 -0.00869 -0.01254 -0.00081
F6 -0.00248 -0.00973 0.00268
F7 -0.00068 -0.00477 -0.00040
F8 -0.00952 -0.00762 0.00282
F9 -0.00287 0.00380 -0.00028
F10 -0.00403 0.00982 -0.00352
F11 0.00046 0.00349 -0.00137
F12 0.00072 0.00581 0.00170
Na1 -0.00185 -0.00905 0.00024
Na2 -0.00265 0.00485 -0.00003
Si1 0.01588 0.00273 -0.00310
Ti1 0.00978 -0.04573 0.00389

Li1 moved by 0.00725 0.01313 0.00000; energy -16268.428691
Li1 -0.01594 -0.06175 -0.00053
Li2 -0.00044 0.00883 0.00000
F1 -0.00224 -0.00755 -0.00204
F2 0.01052 0.00212 0.00439
F3 -0.00020 0.00695 0.00193
F4 0.00095 -0.00376 -0.00247
F5 0.00792 0.01205 0.00101
F6 0.00335 0.00925 -0.00306
F7 0.00061 0.00587 -0.00026
F8 0.01083 0.00968 -0.00183
F9 0.00232 -0.00436 -0.00068
F10 0.00339 -0.00798 0.00280
F11 0.00017 -0.00441 0.00236
F12 -0.00012 -0.00638 -0.00074
Na1 0.00191 0.00766 -0.00024
Na2 0.00261 -0.00546 0.00003
Si1 -0.01610 -0.00186 0.00316
Ti1 -0.00955 0.04114 -0.00384

Li1 moved by 0.00001 0.00000 -0.01500; energy -16268.428686
Li1 0.00098 -0.00171 0.06356
Li2 -0.00040 0.00138 -0.00094
F1 -0.00030 0.00047 -0.00041
F2 -0.00456 0.00295 -0.00782
F3 -0.00238 0.00229 -0.00120
F4 -0.00028 0.00028 -0.00129
F5 0.00599 0.00316 0.00107
F6 0.00747 -0.00354 -0.00050
F7 -0.00457 -0.00174 -0.00843
F8 -0.00164 -0.00094 -0.00066
F9 -0.00085 0.00255 0.00262
F10 -0.00091 0.00136 -0.00111
F11 0.00035 -0.00122 -0.00027
F12 -0.00029 -0.00322 0.00355
Na1 -0.00063 -0.00070 0.00286
Na2 0.00120 -0.00037 -0.00542
Si1 -0.00683 0.00103 -0.05840
Ti1 0.00766 -0.00200 0.01278

Li2 moved by -0.00725 -0.01313 0.00000; energy -16268.428657
Li1 0.00045 -0.00851 -0.00019
Li2 0.01554 0.06727 -0.00031
F1 -0.00887 -0.01376 -0.00139
F2 -0.00206 0.00604 -0.00008
F3 -0.00033 0.00578 -0.00256
F4 -0.01099 -0.00793 0.00549
F5 0.00084 0.00814 0.00138
F6 -0.00135 0.00635 -0.00144
F7 0.00031 0.00599 0.00029
F8 -0.00162 0.00512 0.00195
F9 -0.00929 -0.00721 -0.00437
F10 -0.00363 -0.00845 0.00275
F11 -0.00043 -0.00681 -0.00037
F12 -0.00128 -0.00626 -0.00019
Na1 -0.00260 0.00423 -0.00045
Na2 -0.00110 -0.00762 0.00023
Si1 0.00858 -0.04123 0.00351
Ti1 0.01782 -0.00118 -0.00424

Li2 moved by 0.00725 0.01313 0.00000; energy -16268.428697
Li1 -0.00044 0.00644 0.00019
Li2 -0.01563 -0.06353 0.00040
F1 0.00960 0.01567 0.00206
F2 0.00212 -0.00464 0.00071
F3 -0.00027 -0.00468 0.00234
F4 0.01120 0.00813 -0.00581
F5 -0.00167 -0.00864 -0.00111
F6 0.00218 -0.00688 0.00117
F7 -0.00035 -0.00459 -0.00091
F8 0.00217 -0.00405 -0.00174
F9 0.00783 0.00505 0.00280
F10 0.00305 0.01035 -0.00362
F11 0.00102 0.00602 0.00125
F12 0.00193 0.00534 0.00117
Na1 0.00255 -0.00557 0.00045
Na2 0.00112 0.00695 -0.00023
Si1 -0.00835 0.04207 -0.00347
Ti1 -0.01808 -0.00345 0.00434

Li2 moved by 0.00001 0.00000 -0.01500; energy -16268.428673
Li1 0.00000 -0.00102 -0.00094
Li2 -0.00082 0.00075 0.06522
F1 0.00917 0.00735 0.00042
F2 0.00091 0.00064 0.00251
F3 -0.00096 -0.00029 -0.00113
F4 -0.00398 -0.00006 0.00060
F5 -0.00053 0.00100 -0.00025
F6 0.00031 -0.00155 -0.00052
F7 0.00082 0.00067 0.00185
F8 -0.00036 0.00136 -0.00096
F9 -0.00481 -0.00034 -0.00829
F10 0.00930 -0.00535 -0.00157
F11 -0.00340 -0.00070 0.00136
F12 -0.00416 -0.00042 -0.00733
Na1 0.00005 -0.00073 -0.00540
Na2 -0.00064 -0.00033 0.00169
Si1 0.00722 0.00076 0.01259
Ti1 -0.00813 -0.00170 -0.05986

F1 moved by -0.01500 0.00000 0.00000; energy -16268.428178
Li1 -0.00119 0.00254 -0.00060
Li2 -0.01286 -0.00204 0.00887
F1 0.13060 0.09405 0.03465
F2 0.00597 0.00110 0.00280
F3 0.00108 -0.00241 -0.00069
F4 -0.03087 -0.01502 0.01027
F5 -0.00072 -0.00287 -0.00058
F6 0.00146 -0.00266 0.00019
F7 -0.01233 -0.01172 -0.00468
F8 0.00031 -0.00129 0.00032
F9 0.00204 -0.00305 -0.00062
F10 -0.01778 0.00628 -0.01171
F11 0.00834 0.00408 -0.00337
F12 -0.00272 0.00172 0.00142
Na1 -0.00274 -0.00573 0.00193
Na2 0.00183 -0.00045 0.00097
Si1 -0.00388 0.00816 0.00080
Ti1 -0.06653 -0.07069 -0.03997

F1 moved by 0.01500 0.00000 0.00000; energy -16268.428175
Li1 0.00121 -0.00460 0.00060
Li2 0.01317 0.00470 -0.00958
F1 -0.13239 -0.09628 -0.03614
F2 -0.00594 0.00012 -0.00219
F3 -0.00167 0.00350 0.00050
F4 0.03078 0.01479 -0.01165
F5 -0.00012 0.00237 0.00085
F6 -0.00063 0.00216 -0.00046
F7 0.01242 0.01305 0.00399
F8 0.00026 0.00235 -0.00012
F9 -0.00262 0.00249 -0.00030
F10 0.01730 -0.00442 0.01140
F11 -0.00775 -0.00515 0.00438
F12 0.00328 -0.00242 -0.00054
Na1 0.00243 0.00385 -0.00168
Na2 -0.00187 -0.00025 -0.00096
Si1 0.00395 -0.00696 -0.00081
Ti1 0.06818 0.07072 0.04271

F1 moved by 0.00001 0.00000 -0.01500; energy -16268.428416
Li1 -0.00078 0.00216 -0.00076
Li2 0.00194 -0.00152 -0.00120
F1 0.03429 0.05718 0.09936
F2 0.00245 -0.00150 0.00550
F3 -0.00014 -0.00210 0.00022
F4 0.00840 0.01096 0.00668
F5 -0.00074 -0.00284 -0.00063
F6 0.00098 -0.00282 0.00010
F7 -0.00805 -0.01144 -0.00855
F8 0.00083 -0.00116 -0.00094
F9 0.00038 -0.00456 -0.00655
F10 -0.01172 0.00391 -0.00954
F11 0.00149 -0.00664 -0.03021
F12 0.00200 -0.00542 -0.00123
Na1 0.00619 0.00546 -0.00610
Na2 0.00048 -0.00100 0.00207
Si1 -0.00084 0.01169 0.00300
Ti1 -0.03713 -0.05032 -0.05122

F1 moved by -0.00001 0.00000 0.01500; energy -16268.428431
Li1 0.00079 -0.00419 0.00077
Li2 -0.00112 0.00409 -0.00005
F1 -0.03639 -0.05743 -0.09781
F2 -0.00241 0.00270 -0.00488
F3 -0.00045 0.00318 -0.00038
F4 -0.00907 -0.01197 -0.00754
F5 -0.00009 0.00230 0.00090
F6 -0.00014 0.00229 -0.00036
F7 0.00794 0.01272 0.00802
F8 -0.00023 0.00222 0.00112
F9 -0.00092 0.00378 0.00554
F10 0.01137 -0.00206 0.00882
F11 -0.00075 0.00632 0.03149
F12 -0.00142 0.00479 0.00219
Na1 -0.00632 -0.00704 0.00606
Na2 -0.00046 0.00031 -0.00209
Si1 0.00080 -0.01033 -0.00305
Ti1 0.03887 0.04834 0.05126

F1 moved by 0.00000 -0.01500 0.00000; energy -16268.428012
Li1 -0.00045 0.00890 -0.00045
Li2 -0.00548 -0.01248 0.00631
F1 0.09301 0.15175 0.05541
F2 -0.00040 -0.02246 -0.00059
F3 0.00156 -0.00940 -0.00154
F4 -0.01796 0.00007 0.00897
F5 -0.00178 -0.00764 -0.00196
F6 0.00247 -0.00769 0.00107
F7 -0.01037 -0.01944 -0.00620
F8 0.00030 -0.00448 -0.00036
F9 0.00220 -0.00723 -0.00263
F10 -0.00569 0.01979 -0.00339
F11 0.00241 0.00271 -0.01150
F12 0.00375 -0.00773 -0.00413
Na1 -0.00402 -0.00942 0.00195
Na2 -0.00009 0.00388 -0.00028
Si1 -0.00403 0.02616 0.00510
Ti1 -0.05544 -0.10525 -0.04577

F1 moved by 0.00000 0.01500 0.00000; energy -16268.428020
Li1 0.00043 -0.01094 0.00044
Li2 0.00552 0.01507 -0.00640
F1 -0.09737 -0.15387 -0.05932
F2 0.00049 0.02456 0.00131
F3 -0.00212 0.01033 0.00130
F4 0.01754 -0.00124 -0.01015
F5 0.00094 0.00712 0.00222
F6 -0.00161 0.00716 -0.00135
F7 0.01035 0.02106 0.00555
F8 0.00029 0.00556 0.00057
F9 -0.00276 0.00661 0.00164
F10 0.00502 -0.01807 0.00259
F11 -0.00187 -0.00383 0.01274
F12 -0.00307 0.00711 0.00499
Na1 0.00333 0.00723 -0.00153
Na2 0.00008 -0.00445 0.00027
Si1 0.00397 -0.02492 -0.00503
Ti1 0.06085 0.10554 0.05016

F2 moved by -0.01500 0.00000 0.00000; energy -16268.428169
Li1 -0.01185 -0.00659 -0.00444
Li2 -0.00181 -0.00001 0.00087
F1 0.00624 0.00052 0.00277
F2 0.13203 -0.07629 0.06265
F3 0.00110 0.00375 -0.00096
F4 -0.01457 0.00587 0.00660
F5 0.00206 0.00260 0.00033
F6 -0.00267 -0.00195 0.00123
F7 -0.03613 -0.00398 -0.02046
F8 0.00070 0.00160 -0.00009
F9 -0.00041 0.00230 -0.00110
F10 -0.01260 0.01130 -0.00835
F11 0.00811 -0.00457 -0.00263
F12 0.00119 0.00207 0.00047
Na1 0.00091 -0.00362 -0.00056
Na2 -0.00285 0.00272 -0.00775
Si1 -0.00416 -0.00675 0.00127
Ti1 -0.06529 0.07107 -0.02984

F2 moved by 0.01500 0.00000 0.00000; energy -16268.428158
Li1 0.01214 0.00517 0.00471
Li2 0.00184 0.00275 -0.00086
F1 -0.00567 0.00141 -0.00209
F2 -0.13439 0.08161 -0.06427
F3 -0.00169 -0.00274 0.00078
F4 0.01404 -0.00712 -0.00776
F5 -0.00291 -0.00317 -0.00009
F6 0.00350 0.00153 -0.00154
F7 0.03669 0.00531 0.02068
F8 -0.00013 -0.00054 0.00029
F9 -0.00016 -0.00293 0.00019
F10 0.01215 -0.00942 0.00765
F11 -0.00752 0.00377 0.00356
F12 -0.00063 -0.00269 0.00045
Na1 -0.00092 0.00224 0.00056
Na2 0.00248 -0.00337 0.00710
Si1 0.00424 0.00809 -0.00129
Ti1 0.06694 -0.07988 0.03194

F2 moved by 0.00001 0.00000 -0.01500; energy -16268.428516
Li1 -0.00451 -0.00335 -0.00813
Li2 0.00020 0.00081 0.00218
F1 0.00279 0.00003 0.00557
F2 0.06334 -0.04916 0.08605
F3 -0.00014 0.00375 -0.00042
F4 0.00252 -0.00836 0.00505
F5 -0.00064 -0.00040 -0.00657
F6 0.00189 0.00470 -0.00207
F7 -0.02042 -0.00077 -0.00887
F8 0.00052 0.00120 -0.00076
F9 -0.00055 0.00163 -0.00111
F10 -0.00472 0.00690 -0.00866
F11 0.00038 0.01054 -0.02033
F12 0.00062 0.00191 0.00023
Na1 0.00038 -0.00269 -0.00074
Na2 -0.00981 0.00243 -0.00928
Si1 0.00026 -0.00745 0.00463
Ti1 -0.03212 0.03831 -0.03676

F2 moved by -0.00001 0.00000 0.01500; energy -16268.428533
Li1 0.00462 0.00152 0.00811
Li2 -0.00023 0.00195 -0.00218
F1 -0.00219 0.00192 -0.00482
F2 -0.06347 0.05134 -0.08404
F3 -0.00045 -0.00269 0.00027
F4 -0.00313 0.00739 -0.00597
F5 -0.00015 0.00008 0.00684
F6 -0.00103 -0.00517 0.00183
F7 0.02068 0.00209 0.00814
F8 0.00007 -0.00012 0.00094
F9 -0.00002 -0.00222 0.00018
F10 0.00394 -0.00485 0.00790
F11 0.00036 -0.01203 0.02162
F12 -0.00005 -0.00250 0.00070
Na1 -0.00037 0.00127 0.00073
Na2 0.00889 -0.00300 0.00820
Si1 -0.00031 0.00859 -0.00466
Ti1 0.03285 -0.04356 0.03621

F2 moved by 0.00000 -0.01500 0.00000; energy -16268.427905
Li1 0.00365 -0.00473 0.00256
Li2 0.00006 0.00740 -0.00002
F1 0.00081 -0.02298 -0.00178
F2 -0.08257 0.16795 -0.05215
F3 -0.00215 -0.01306 0.00349
F4 0.01071 0.00030 -0.00837
F5 -0.00323 -0.00736 -0.00190
F6 -0.00343 -0.00730 0.00444
F7 0.00451 0.02439 0.00100
F8 -0.00094 -0.00462 -0.00041
F9 0.00083 -0.00906 0.00154
F10 0.01216 -0.01952 0.01182
F11 -0.00233 -0.00072 0.01519
F12 -0.00166 -0.00909 -0.00025
Na1 -0.00060 0.00902 0.00058
Na2 -0.00353 -0.01084 -0.00329
Si1 0.00537 0.02781 -0.00635
Ti1 0.06235 -0.12754 0.03389

F2 moved by 0.00000 0.01500 0.00000; energy -16268.427952
Li1 -0.00293 0.00380 -0.00212
Li2 -0.00005 -0.00474 0.00002
F1 -0.00018 0.02404 0.00242
F2 0.07539 -0.16111 0.04847
F3 0.00161 0.01439 -0.00378
F4 -0.01115 -0.00108 0.00720
F5 0.00239 0.00681 0.00219
F6 0.00438 0.00675 -0.00476
F7 -0.00479 -0.02286 -0.00186
F8 0.00153 0.00567 0.00062
F9 -0.00140 0.00844 -0.00248
F10 -0.01262 0.02098 -0.01236
F11 0.00286 -0.00007 -0.01390
F12 0.00224 0.00847 0.00117
Na1 0.00061 -0.01041 -0.00059
Na2 0.00353 0.01026 0.00334
Si1 -0.00544 -0.02641 0.00644
Ti1 -0.05600 0.11710 -0.03001

F3 moved by -0.01500 0.00000 0.00000; energy -16268.427832
Li1 -0.01056 0.00452 -0.00188
Li2 -0.00197 0.00244 -0.00065
F1 0.00169 0.00276 0.00051
F2 0.00143 -0.00118 0.00049
F3 0.17687 -0.02046 -0.10030
F4 0.00023 -0.00037 -0.00116
F5 0.00706 -0.00247 0.00009
F6 -0.05137 0.03261 0.02005
F7 0.00037 0.00190 -0.00010
F8 -0.00206 0.00012 0.00139
F9 0.00721 0.00204 -0.00167
F10 -0.00030 0.00093 0.00017
F11 0.00042 -0.00027 0.00065
F12 -0.03447 -0.02572 0.01566
Na1 -0.00383 0.00460 0.00530
Na2 0.00196 0.00005 0.00020
Si1 -0.08979 0.00207 0.06159
Ti1 -0.00289 -0.00355 -0.00031

F3 moved by 0.01500 0.00000 0.00000; energy -16268.427797
Li1 0.01073 -0.00696 0.00215
Li2 0.00201 0.00031 0.00067
F1 -0.00106 -0.00093 0.00020
F2 -0.00135 0.00258 0.00017
F3 -0.18266 0.02166 0.10637
F4 -0.00088 -0.00057 0.00018
F5 -0.00791 0.00220 0.00063
F6 0.05360 -0.03448 -0.02112
F7 -0.00046 -0.00057 -0.00055
F8 0.00258 0.00094 -0.00114
F9 -0.00777 -0.00294 0.00117
F10 -0.00034 0.00094 -0.00089
F11 0.00021 -0.00067 0.00035
F12 0.03585 0.02605 -0.01532
Na1 0.00346 -0.00553 -0.00494
Na2 -0.00200 -0.00070 -0.00018
Si1 0.09305 -0.00063 -0.06805
Ti1 0.00295 -0.00068 0.00031

F3 moved by 0.00001 0.00000 -0.01500; energy -16268.427440
Li1 0.00039 -0.00374 -0.00072
Li2 -0.00065 -0.00108 -0.00107
F1 -0.00029 -0.00051 0.00064
F2 -0.00084 0.00433 -0.00004
F3 -0.10843 -0.00078 0.23192
F4 -0.00065 -0.00031 0.00004
F5 0.00324 -0.02492 -0.05097
F6 0.01813 -0.00973 0.00340
F7 -0.00023 0.00117 -0.00118
F8 0.00163 0.00043 -0.01138
F9 0.00251 0.02683 -0.04493
F10 -0.00009 0.00140 -0.00139
F11 0.00069 -0.00013 -0.00036
F12 0.01388 0.00738 0.00248
Na1 0.00427 -0.00262 -0.00250
Na2 0.00034 0.00076 -0.00078
Si1 0.06458 0.00499 -0.12527
Ti1 0.00149 -0.00344 0.00212

F3 moved by -0.00001 0.00000 0.01500; energy -16268.427502
Li1 -0.00014 0.00130 0.00114
Li2 0.00061 0.00383 0.00102
F1 0.00090 0.00233 0.00004
F2 0.00090 -0.00295 0.00065
F3 0.09848 0.00153 -0.21914
F4 0.00001 -0.00063 -0.00105
F5 -0.00397 0.02333 0.04996
F6 -0.01759 0.00945 -0.00329
F7 0.00016 0.00014 0.00051
F8 -0.00089 0.00064 0.01175
F9 -0.00298 -0.02636 0.04289
F10 -0.00053 0.00047 0.00067
F11 -0.00005 -0.00081 0.00135
F12 -0.01350 -0.00818 -0.00126
Na1 -0.00454 0.00150 0.00272
Na2 -0.00032 -0.00146 0.00073
Si1 -0.05509 -0.00333 0.11337
Ti1 -0.00148 -0.00078 -0.00205

F3 moved by 0.00000 -0.01500 0.00000; energy -16268.428339
Li1 0.00259 -0.00985 0.00188
Li2 0.00066 0.00699 -0.00082
F1 -0.00264 -0.00887 -0.00227
F2 0.00330 -0.01320 0.00358
F3 -0.02152 0.10929 -0.00160
F4 -0.00052 -0.00352 -0.00078
F5 0.00235 -0.00348 -0.02668
F6 0.03546 -0.00818 -0.01423
F7 -0.00110 -0.00446 -0.00098
F8 0.00068 0.00742 0.00021
F9 -0.00260 -0.00818 0.02893
F10 0.00152 -0.00411 0.00134
F11 0.00049 -0.00350 0.00088
F12 -0.02590 -0.00782 0.01241
Na1 0.00644 -0.01029 -0.00484
Na2 0.00083 0.00430 0.00124
Si1 0.00065 -0.06265 0.00219
Ti1 -0.00068 0.02015 -0.00046

F3 moved by 0.00000 0.01500 0.00000; energy -16268.428356
Li1 -0.00214 0.00729 -0.00135
Li2 -0.00067 -0.00422 0.00083
F1 0.00328 0.01086 0.00301
F2 -0.00320 0.01426 -0.00286
F3 0.02061 -0.10801 0.00072
F4 -0.00010 0.00258 -0.00023
F5 -0.00319 0.00309 0.02668
F6 -0.03415 0.00782 0.01381
F7 0.00105 0.00583 0.00034
F8 -0.00013 -0.00636 0.00000
F9 0.00204 0.00753 -0.03030
F10 -0.00212 0.00593 -0.00204
F11 0.00015 0.00256 0.00013
F12 0.02688 0.00716 -0.01164
Na1 -0.00689 0.00918 0.00520
Na2 -0.00081 -0.00499 -0.00122
Si1 -0.00119 0.06388 -0.00149
Ti1 0.00059 -0.02437 0.00040

F4 moved by -0.01500 0.00000 0.00000; energy -16268.428203
Li1 -0.00119 -0.00183 0.00003
Li2 -0.01235 -0.00483 -0.00388
F1 -0.03079 -0.01718 0.00930
F2 -0.01433 0.01175 0.00324
F3 0.00027 0.00032 -0.00043
F4 0.12854 0.01517 -0.09946
F5 -0.00042 -0.00041 0.00052
F6 0.00153 -0.00147 -0.00002
F7 0.00780 0.00326 -0.00036
F8 0.00040 0.00036 0.00047
F9 0.00007 -0.00138 -0.00023
F10 0.00775 -0.00120 0.00073
F11 -0.01790 -0.00207 0.01086
F12 0.00152 0.00077 0.00081
Na1 0.00147 -0.00092 0.00068
Na2 -0.00175 -0.00439 0.00164
Si1 -0.00246 0.00187 -0.00098
Ti1 -0.06815 0.00221 0.07708

F4 moved by 0.01500 0.00000 0.00000; energy -16268.428205
Li1 0.00117 -0.00021 -0.00003
Li2 0.01209 0.00702 0.00351
F1 0.03086 0.01833 -0.00815
F2 0.01429 -0.01011 -0.00240
F3 -0.00084 0.00074 0.00023
F4 -0.12697 -0.01600 0.09398
F5 -0.00040 -0.00010 -0.00025
F6 -0.00068 0.00094 -0.00024
F7 -0.00783 -0.00194 -0.00038
F8 0.00019 0.00070 -0.00027
F9 -0.00062 0.00077 -0.00069
F10 -0.00834 0.00309 -0.00152
F11 0.01835 0.00110 -0.01004
F12 -0.00095 -0.00134 0.00012
Na1 -0.00144 -0.00045 -0.00069
Na2 0.00205 0.00417 -0.00191
Si1 0.00240 -0.00061 0.00097
Ti1 0.06667 -0.00608 -0.07224

F4 moved by 0.00001 0.00000 -0.01500; energy -16268.427810
Li1 0.00012 0.00116 -0.00075
Li2 0.00487 0.00488 0.00078
F1 0.01129 0.01046 0.00727
F2 0.00718 -0.00707 0.00570
F3 -0.00096 0.00026 0.00044
F4 -0.09305 0.00769 0.17931
F5 -0.00029 -0.00061 -0.00065
F6 -0.00036 0.00082 0.00001
F7 -0.00310 -0.01361 -0.02116
F8 0.00044 0.00016 -0.00075
F9 -0.00077 -0.00056 -0.00124
F10 -0.00417 0.01277 -0.03111
F11 0.01060 0.00298 -0.03847
F12 -0.00073 -0.00295 0.00013
Na1 -0.00041 -0.00171 -0.00074
Na2 -0.00029 0.00012 -0.00017
Si1 0.00228 0.00183 0.00195
Ti1 0.06734 -0.01660 -0.10053

F4 moved by -0.00001 0.00000 0.01500; energy -16268.427748
Li1 -0.00011 -0.00323 0.00080
Li2 -0.00518 -0.00251 -0.00119
F1 -0.01063 -0.00867 -0.00695
F2 -0.00718 0.00851 -0.00532
F3 0.00038 0.00081 -0.00064
F4 0.10060 -0.00930 -0.18969
F5 -0.00055 0.00012 0.00093
F6 0.00122 -0.00135 -0.00025
F7 0.00309 0.01549 0.02079
F8 0.00015 0.00091 0.00096
F9 0.00021 -0.00008 0.00034
F10 0.00359 -0.01148 0.03059
F11 -0.01031 -0.00400 0.04000
F12 0.00132 0.00240 0.00084
Na1 0.00042 0.00028 0.00080
Na2 0.00051 -0.00056 -0.00002
Si1 -0.00235 -0.00059 -0.00204
Ti1 -0.07517 0.01326 0.11005

F4 moved by 0.00000 -0.01500 0.00000; energy -16268.428709
Li1 -0.00068 0.00312 0.00074
Li2 -0.00191 -0.00722 0.00008
F1 -0.01470 0.00165 0.01188
F2 0.00645 0.00133 -0.00748
F3 -0.00020 -0.00252 0.00007
F4 0.01499 0.06093 0.00887
F5 -0.00107 -0.00365 -0.00017
F6 0.00225 -0.00725 0.00103
F7 0.00411 0.00033 -0.01148
F8 0.00009 -0.00250 -0.00025
F9 -0.00046 -0.00376 -0.00078
F10 -0.00495 0.00426 0.00616
F11 0.00202 0.00020 -0.00313
F12 -0.00210 -0.00995 -0.00144
Na1 -0.00098 0.00312 -0.00132
Na2 -0.00626 -0.01040 0.00419
Si1 0.00083 0.01674 0.00063
Ti1 0.00258 -0.04442 -0.00762

F4 moved by 0.00000 0.01500 0.00000; energy -16268.428697
Li1 0.00069 -0.00515 -0.00076
Li2 0.00142 0.00928 -0.00055
F1 0.01509 0.00034 -0.01104
F2 -0.00653 -0.00005 0.00826
F3 -0.00040 0.00359 -0.00026
F4 -0.01620 -0.06155 -0.00811
F5 0.00023 0.00312 0.00043
F6 -0.00143 0.00678 -0.00131
F7 -0.00422 0.00098 0.01108
F8 0.00049 0.00356 0.00043
F9 -0.00013 0.00316 -0.00017
F10 0.00428 -0.00228 -0.00679
F11 -0.00115 -0.00108 0.00385
F12 0.00261 0.00914 0.00231
Na1 0.00096 -0.00453 0.00129
Na2 0.00680 0.01028 -0.00459
Si1 -0.00074 -0.01545 -0.00057
Ti1 -0.00178 0.03987 0.00649

F5 moved by -0.01500 0.00000 0.00000; energy -16268.427858
Li1 -0.01153 -0.00413 0.00649
Li2 -0.00051 0.00311 -0.00011
F1 0.00000 -0.00045 0.00003
F2 0.00253 -0.00213 0.00009
F3 0.00720 0.00319 0.00329
F4 -0.00033 -0.00113 -0.00037
F5 0.17357 0.09752 0.03183
F6 -0.03207 -0.00028 -0.02876
F7 -0.00313 0.00452 0.00109
F8 -0.05150 -0.03359 0.01758
F9 0.00664 0.00261 -0.00097
F10 0.00074 -0.00112 0.00021
F11 0.00143 -0.00231 -0.00029
F12 0.00033 -0.00359 -0.00119
Na1 0.00218 -0.00041 0.00004
Na2 -0.00411 -0.00805 0.00240
Si1 -0.08700 -0.05587 -0.03135
Ti1 -0.00443 0.00213 -0.00001

F5 moved by 0.01500 0.00000 0.00000; energy -16268.427821
Li1 0.01170 0.00202 -0.00694
Li2 0.00054 -0.00034 0.00012
F1 0.00061 0.00227 0.00068
F2 -0.00244 0.00349 0.00057
F3 -0.00777 -0.00235 -0.00392
F4 -0.00032 0.00017 -0.00063
F5 -0.17923 -0.10332 -0.03451
F6 0.03363 -0.00018 0.02954
F7 0.00304 -0.00330 -0.00182
F8 0.05347 0.03605 -0.01812
F9 -0.00723 -0.00375 0.00003
F10 -0.00136 0.00296 -0.00092
F11 -0.00078 0.00136 0.00130
F12 0.00019 0.00300 0.00212
Na1 -0.00223 -0.00101 -0.00002
Na2 0.00374 0.00684 -0.00215
Si1 0.08995 0.06240 0.03467
Ti1 0.00449 -0.00630 0.00001

F5 moved by 0.00001 0.00000 -0.01500; energy -16268.428141
Li1 0.00240 -0.00326 -0.00034
Li2 -0.00005 0.00284 -0.00038
F1 -0.00041 -0.00117 -0.00042
F2 0.00026 -0.00148 -0.00641
F3 -0.00055 -0.02558 -0.04989
F4 0.00007 -0.00077 -0.00130
F5 0.03092 0.05533 0.13590
F6 -0.02837 -0.00111 -0.01806
F7 0.00136 -0.00395 -0.00227
F8 0.02076 0.01448 0.00363
F9 -0.00090 -0.00124 0.00715
F10 0.00002 -0.00030 -0.00011
F11 0.00043 -0.00165 0.00064
F12 -0.00118 -0.00324 0.00178
Na1 -0.00064 -0.00104 0.00249
Na2 0.00526 0.00315 -0.00519
Si1 -0.02977 -0.03599 -0.07039
Ti1 0.00039 0.00499 0.00314

F5 moved by -0.00001 0.00000 0.01500; energy -16268.428139
Li1 -0.00170 0.00106 -0.00091
Li2 0.00007 -0.00007 0.00040
F1 0.00103 0.00300 0.00112
F2 -0.00016 0.00261 0.00700
F3 0.00000 0.02781 0.05104
F4 -0.00070 -0.00017 0.00029
F5 -0.03526 -0.05889 -0.13682
F6 0.02989 0.00061 0.01790
F7 -0.00141 0.00525 0.00164
F8 -0.02042 -0.01358 -0.00307
F9 0.00031 0.00011 -0.00813
F10 -0.00063 0.00211 -0.00058
F11 0.00021 0.00069 0.00038
F12 0.00175 0.00263 -0.00091
Na1 0.00067 -0.00038 -0.00253
Na2 -0.00531 -0.00390 0.00510
Si1 0.03212 0.04019 0.07126
Ti1 -0.00045 -0.00906 -0.00319

F5 moved by 0.00000 -0.01500 0.00000; energy -16268.427651
Li1 -0.00293 -0.01355 0.00337
Li2 0.00182 0.00995 0.00126
F1 -0.00232 -0.00647 -0.00222
F2 0.00292 -0.00643 0.00006
F3 -0.00263 -0.00284 -0.02408
F4 -0.00047 -0.00386 -0.00087
F5 0.09692 0.20043 0.05458
F6 0.00026 0.01217 0.00055
F7 0.00175 -0.00636 -0.00530
F8 -0.03303 -0.00757 0.00961
F9 -0.00478 -0.05937 -0.00490
F10 0.00211 -0.00652 0.00220
F11 0.00154 -0.00753 -0.00061
F12 -0.00292 -0.00211 -0.00254
Na1 -0.00152 0.00330 -0.00197
Na2 -0.00631 -0.00998 0.00276
Si1 -0.04798 -0.11636 -0.03476
Ti1 -0.00245 0.02311 0.00284

F5 moved by 0.00000 0.01500 0.00000; energy -16268.427604
Li1 0.00288 0.01134 -0.00333
Li2 -0.00186 -0.00718 -0.00129
F1 0.00293 0.00829 0.00293
F2 -0.00284 0.00775 0.00054
F3 0.00205 0.00374 0.02416
F4 -0.00016 0.00291 -0.00014
F5 -0.10398 -0.20886 -0.05979
F6 0.00017 -0.01263 -0.00117
F7 -0.00173 0.00769 0.00456
F8 0.03404 0.00842 -0.00955
F9 0.00430 0.06129 0.00411
F10 -0.00271 0.00833 -0.00292
F11 -0.00087 0.00649 0.00156
F12 0.00351 0.00141 0.00348
Na1 0.00153 -0.00457 0.00198
Na2 0.00565 0.00861 -0.00244
Si1 0.05472 0.12431 0.04005
Ti1 0.00237 -0.02729 -0.00275

F9 moved by -0.01500 0.00000 0.00000; energy -16268.427864
Li1 -0.00221 -0.00275 -0.00057
Li2 -0.01044 -0.00238 -0.00439
F1 0.00265 0.00340 0.00100
F2 -0.00010 0.00180 0.00006
F3 0.00720 -0.00166 0.00244
F4 0.00002 -0.00063 -0.00099
F5 0.00652 -0.00454 -0.00046
F6 0.00046 0.00294 -0.00159
F7 0.00087 0.00262 0.00001
F8 -0.03447 0.02643 0.01352
F9 0.17254 -0.07625 0.06617
F10 -0.00333 -0.00242 0.00133
F11 0.00156 0.00188 -0.00052
F12 -0.04830 0.00035 -0.03825
Na1 -0.00118 0.00181 -0.00531
Na2 0.00056 -0.00151 -0.00003
Si1 -0.08776 0.05669 -0.03321
Ti1 -0.00460 -0.00576 0.00079

F9 moved by 0.01500 0.00000 0.00000; energy -16268.427832
Li1 0.00228 0.00069 0.00057
Li2 0.01057 0.00555 0.00459
F1 -0.00201 -0.00156 -0.00031
F2 0.00015 -0.00042 0.00059
F3 -0.00778 0.00298 -0.00306
F4 -0.00067 -0.00030 -0.00001
F5 -0.00735 0.00454 0.00075
F6 0.00033 -0.00349 0.00133
F7 -0.00094 -0.00127 -0.00066
F8 0.03585 -0.02637 -0.01384
F9 -0.17795 0.08082 -0.07038
F10 0.00268 0.00440 -0.00210
F11 -0.00091 -0.00282 0.00153
F12 0.05012 -0.00101 0.04068
Na1 0.00085 -0.00314 0.00481
Na2 -0.00059 0.00083 0.00004
Si1 0.09072 -0.06088 0.03628
Ti1 0.00466 0.00147 -0.00079

F9 moved by 0.00001 0.00000 -0.01500; energy -16268.428164
Li1 0.00145 -0.00159 0.00306
Li2 -0.00435 -0.00018 -0.00783
F1 0.00017 -0.00112 -0.00567
F2 -0.00061 0.00269 -0.00032
F3 -0.00170 0.02957 -0.04342
F4 -0.00009 -0.00077 -0.00130
F5 -0.00092 -0.00452 0.00780
F6 -0.00123 0.00275 0.00119
F7 -0.00002 0.00140 -0.00055
F8 0.01572 -0.01146 0.00210
F9 0.06694 -0.05340 0.13346
F10 0.00067 0.00551 -0.00206
F11 0.00066 0.00141 0.00016
F12 -0.03875 0.00090 -0.01879
Na1 -0.00702 0.00132 -0.00406
Na2 0.00006 -0.00129 -0.00063
Si1 -0.03208 0.03602 -0.06793
Ti1 0.00109 -0.00722 0.00479

F9 moved by -0.00001 0.00000 0.01500; energy -16268.428144
Li1 -0.00149 -0.00043 -0.00311
Li2 0.00444 0.00312 0.00779
F1 0.00049 0.00315 0.00642
F2 0.00068 -0.00133 0.00097
F3 0.00115 -0.02968 0.04441
F4 -0.00055 -0.00016 0.00028
F5 0.00008 0.00448 -0.00748
F6 0.00208 -0.00326 -0.00150
F7 -0.00004 -0.00002 -0.00009
F8 -0.01528 0.01261 -0.00164
F9 -0.06946 0.05537 -0.13552
F10 -0.00129 -0.00362 0.00136
F11 -0.00002 -0.00234 0.00087
F12 0.04013 -0.00152 0.01977
Na1 0.00637 -0.00262 0.00335
Na2 -0.00007 0.00059 0.00064
Si1 0.03393 -0.03718 0.06831
Ti1 -0.00114 0.00284 -0.00482

F9 moved by 0.00000 -0.01500 0.00000; energy -16268.427578
Li1 -0.00210 0.00473 0.00290
Li2 0.00001 -0.00486 0.00027
F1 -0.00245 -0.00599 -0.00379
F2 0.00265 -0.00805 0.00225
F3 0.00220 -0.00727 0.02669
F4 -0.00139 -0.00393 -0.00074
F5 0.00280 -0.06185 -0.00057
F6 0.00372 -0.00197 0.00281
F7 -0.00240 -0.00809 -0.00254
F8 0.02636 -0.00689 -0.00773
F9 -0.08287 0.21303 -0.05768
F10 -0.00233 -0.00648 0.00472
F11 -0.00072 -0.00992 0.00314
F12 -0.00069 0.01485 -0.00097
Na1 -0.00141 -0.00999 -0.00116
Na2 0.00126 0.00720 -0.00079
Si1 0.05443 -0.12888 0.03756
Ti1 0.00294 0.02438 -0.00436

F9 moved by 0.00000 0.01500 0.00000; energy -16268.427611
Li1 0.00208 -0.00689 -0.00287
Li2 0.00067 0.00876 0.00021
F1 0.00308 0.00785 0.00455
F2 -0.00259 0.00944 -0.00161
F3 -0.00279 0.00845 -0.02649
F4 0.00077 0.00300 -0.00026
F5 -0.00356 0.05881 0.00077
F6 -0.00287 0.00155 -0.00307
F7 0.00236 0.00948 0.00188
F8 -0.02540 0.00809 0.00781
F9 0.07426 -0.20523 0.05121
F10 0.00181 0.00835 -0.00550
F11 0.00139 0.00918 -0.00221
F12 0.00068 -0.01549 0.00144
Na1 0.00148 0.00871 0.00126
Na2 -0.00123 -0.00791 0.00077
Si1 -0.04713 0.12253 -0.03237
Ti1 -0.00302 -0.02865 0.00447

Na1 moved by -0.00725 -0.01313 0.00000; energy -16268.428773
Li1 -0.00191 -0.00938 -0.00030
Li2 -0.00255 0.00624 0.00002
F1 -0.00463 -0.00751 0.00852
F2 -0.00210 0.00889 -0.00123
F3 0.00242 -0.00477 0.00022
F4 0.00018 0.00242 -0.00157
F5 0.00090 0.00242 -0.00048
F6 0.00126 0.00390 -0.00013
F7 0.00298 0.00948 0.00159
F8 -0.00636 -0.01163 0.00443
F9 0.00140 -0.00922 -0.00197
F10 0.00253 -0.00452 -0.00279
F11 0.00121 0.00334 0.00117
F12 -0.00241 -0.00779 -0.00456
Na1 0.02648 0.04525 -0.00254
Na2 0.00041 -0.00710 0.00003
Si1 -0.01263 0.00891 0.00184
Ti1 -0.00718 -0.02891 -0.00226

Na1 moved by 0.00725 0.01313 0.00000; energy -16268.428753
Li1 0.00185 0.00733 0.00031
Li2 0.00259 -0.00357 -0.00002
F1 0.00627 0.01063 -0.00849
F2 0.00215 -0.00754 0.00188
F3 -0.00293 0.00584 -0.00043
F4 -0.00081 -0.00334 0.00058
F5 -0.00176 -0.00299 0.00073
F6 -0.00036 -0.00446 -0.00008
F7 -0.00304 -0.00812 -0.00225
F8 0.00605 0.01185 -0.00344
F9 -0.00195 0.00855 0.00104
F10 -0.00336 0.00650 0.00211
F11 -0.00062 -0.00430 -0.00018
F12 0.00289 0.00718 0.00535
Na1 -0.02640 -0.04724 0.00250
Na2 -0.00040 0.00644 -0.00003
Si1 0.01247 -0.00741 -0.00182
Ti1 0.00734 0.02466 0.00225

Na1 moved by 0.00001 0.00000 -0.01500; energy -16268.428842
Li1 0.00049 -0.00102 0.00286
Li2 -0.00094 0.00141 -0.00540
F1 0.00218 0.00274 -0.00572
F2 -0.00053 0.00126 -0.00041
F3 0.00498 -0.00462 -0.00280
F4 0.00037 -0.00178 -0.00129
F5 -0.00040 -0.00222 0.00265
F6 0.00046 0.00173 0.00237
F7 -0.00059 0.00009 -0.00106
F8 0.00525 0.00542 -0.00242
F9 -0.00500 -0.00155 -0.00374
F10 0.00143 -0.00073 -0.00644
F11 0.00099 0.00083 -0.00025
F12 -0.00513 0.00086 -0.00366
Na1 -0.00517 -0.00043 0.04269
Na2 0.00023 -0.00034 -0.00093
Si1 -0.00322 0.00053 -0.02649
Ti1 0.00458 -0.00217 0.01004

Na2 moved by -0.00725 -0.01313 0.00000; energy -16268.428766
Li1 -0.00261 0.00410 0.00058
Li2 -0.00113 -0.00591 -0.00031
F1 0.00110 0.00450 -0.00001
F2 0.00142 -0.01032 -0.00180
F3 0.00097 0.00499 0.00103
F4 -0.00544 -0.01322 -0.00005
F5 -0.00828 -0.01067 0.00548
F6 0.00495 -0.00547 -0.00066
F7 -0.00403 -0.00685 -0.00728
F8 0.00093 0.00421 -0.00072
F9 -0.00103 0.00691 -0.00125
F10 0.00070 0.00459 0.00047
F11 0.00322 -0.00640 -0.00003
F12 0.00159 0.00572 0.00132
Na1 0.00040 -0.00746 0.00011
Na2 0.02769 0.04539 0.00261
Si1 -0.00679 -0.02123 -0.00206
Ti1 -0.01366 0.00715 0.00255

Na2 moved by 0.00725 0.01313 0.00000; energy -16268.428756
Li1 0.00265 -0.00620 -0.00058
Li2 0.00110 0.00865 0.00031
F1 -0.00052 -0.00271 0.00069
F2 -0.00134 0.01157 0.00246
F3 -0.00161 -0.00394 -0.00124
F4 0.00390 0.01121 -0.00027
F5 0.00857 0.01140 -0.00581
F6 -0.00428 0.00503 0.00041
F7 0.00388 0.00821 0.00650
F8 -0.00033 -0.00312 0.00091
F9 0.00046 -0.00753 0.00033
F10 -0.00126 -0.00278 -0.00113
F11 -0.00243 0.00539 0.00095
F12 -0.00102 -0.00631 -0.00039
Na1 -0.00041 0.00608 -0.00011
Na2 -0.02782 -0.04632 -0.00254
Si1 0.00696 0.02250 0.00203
Ti1 0.01348 -0.01109 -0.00251

Na2 moved by 0.00001 0.00000 -0.01500; energy -16268.428787
Li1 -0.00006 -0.00099 -0.00542
Li2 0.00048 0.00137 0.00169
F1 0.00127 0.00066 0.00244
F2 -0.00693 -0.00267 -0.00781
F3 -0.00012 0.00176 -0.00084
F4 0.00136 0.00383 -0.00053
F5 0.00190 0.00239 -0.00500
F6 0.00265 -0.00280 -0.00530
F7 -0.00793 0.00395 -0.00967
F8 0.00049 -0.00070 -0.00068
F9 -0.00032 -0.00108 -0.00110
F10 0.00066 0.00122 0.00171
F11 0.00219 -0.00495 0.00038
F12 0.00025 0.00048 -0.00017
Na1 0.00007 -0.00070 -0.00093
Na2 0.00537 -0.00010 0.05004
Si1 0.00328 0.00058 0.00896
Ti1 -0.00461 -0.00224 -0.02778

Si1 moved by -0.00725 -0.01313 0.00000; energy -16268.424576
Li1 0.01608 0.00143 -0.00334
Li2 0.00836 -0.04004 0.00348
F1 0.00507 0.02136 0.00958
F2 -0.00850 0.02705 -0.00660
F3 -0.04327 -0.05418 0.03252
F4 -0.00040 0.01399 0.00165
F5 -0.10020 -0.13665 -0.05258
F6 0.00988 -0.08094 0.01854
F7 0.00441 0.02177 0.00685
F8 -0.04520 -0.05549 0.02538
F9 0.00752 -0.08555 0.01536
F10 -0.00882 0.02517 -0.01035
F11 -0.00195 0.01326 0.00058
F12 -0.08900 -0.12822 -0.04360
Na1 -0.01248 0.00739 -0.00155
Na2 -0.00695 -0.02222 0.00158
Si1 0.25723 0.55568 0.00430
Ti1 0.00823 -0.08378 -0.00182

Si1 moved by 0.00725 0.01313 0.00000; energy -16268.424583
Li1 -0.01589 -0.00316 0.00325
Li2 -0.00856 0.04325 -0.00350
F1 -0.00439 -0.01950 -0.00891
F2 0.00856 -0.02565 0.00717
F3 0.04267 0.05571 -0.03239
F4 -0.00023 -0.01495 -0.00271
F5 0.08904 0.12382 0.04433
F6 -0.00813 0.08015 -0.01826
F7 -0.00453 -0.02048 -0.00747
F8 0.04548 0.05617 -0.02498
F9 -0.00914 0.08549 -0.01685
F10 0.00821 -0.02342 0.00973
F11 0.00258 -0.01417 0.00047
F12 0.10039 0.14112 0.05270
Na1 0.01262 -0.00893 0.00157
Na2 0.00680 0.02151 -0.00158
Si1 -0.25725 -0.55653 -0.00439
Ti1 -0.00823 0.07957 0.00182

Si1 moved by 0.00001 0.00000 -0.01500; energy -16268.424837
Li1 -0.00649 -0.00143 -0.05840
Li2 0.00722 0.00131 0.01259
F1 0.00111 0.00597 0.00339
F2 0.00132 -0.00569 0.00498
F3 0.06006 0.00216 -0.11331
F4 -0.00130 0.00014 0.00151
F5 -0.03422 -0.03867 -0.07104
F6 -0.03170 0.03600 -0.07061
F7 0.00124 0.00710 0.00431
F8 0.06980 -0.00153 -0.12531
F9 -0.03565 0.03540 -0.06871
F10 0.00049 -0.00416 0.00265
F11 -0.00064 -0.00107 0.00248
F12 -0.03374 -0.03437 -0.06754
Na1 0.00380 -0.00060 -0.02649
Na2 -0.00422 -0.00033 0.00896
Si1 0.00798 0.00193 0.57673
Ti1 -0.00504 -0.00212 -0.01617

Ti1 moved by -0.00725 -0.01313 0.00000; energy -16268.425324
Li1 0.00955 -0.04422 0.00368
Li2 0.01808 0.00266 -0.00398
F1 -0.09855 -0.12446 -0.06517
F2 0.03351 -0.07776 0.02024
F3 -0.00297 0.01972 -0.00052
F4 -0.02967 -0.03647 0.02125
F5 0.00114 0.02065 0.00647
F6 -0.00541 0.02294 -0.00604
F7 -0.09339 -0.12910 -0.04866
F8 0.00015 0.02029 0.00195
F9 -0.00571 0.02435 -0.00436
F10 0.02945 -0.06314 0.02464
F11 -0.03571 -0.03789 0.04799
F12 0.00119 0.02142 0.00542
Na1 -0.00734 -0.02748 0.00222
Na2 -0.01348 0.00868 -0.00220
Si1 0.00823 -0.08099 -0.00243
Ti1 0.19094 0.48084 -0.00049

Ti1 moved by 0.00725 0.01313 0.00000; energy -16268.425252
Li1 -0.00979 0.04265 -0.00373
Li2 -0.01782 0.00039 0.00386
F1 0.09051 0.11640 0.05820
F2 -0.03472 0.07926 -0.02008
F3 0.00236 -0.01864 0.00038
F4 0.02823 0.03523 -0.02134
F5 -0.00193 -0.02115 -0.00624
F6 0.00628 -0.02353 0.00586
F7 0.10286 0.14241 0.05469
F8 0.00046 -0.01930 -0.00181
F9 0.00510 -0.02496 0.00338
F10 -0.02924 0.06526 -0.02504
F11 0.03668 0.03801 -0.04684
F12 -0.00067 -0.02212 -0.00447
Na1 0.00718 0.02609 -0.00220
Na2 0.01367 -0.00955 0.00227
Si1 -0.00823 0.08237 0.00244
Ti1 -0.19093 -0.48877 0.00069

Ti1 moved by 0.00001 0.00000 -0.01500; energy -16268.425811
Li1 0.00799 -0.00113 0.01278
Li2 -0.00891 0.00090 -0.05986
F1 -0.04169 -0.04792 -0.05080
F2 -0.03105 0.03283 -0.03600
F3 -0.00059 0.00012 0.00197
F4 0.07836 -0.00793 -0.11099
F5 -0.00044 0.00255 0.00332
F6 0.00041 -0.00305 0.00301
F7 -0.03067 -0.03095 -0.03698
F8 -0.00002 0.00098 0.00220
F9 0.00051 -0.00467 0.00435
F10 -0.04093 0.04789 -0.05169
F11 0.07115 0.00621 -0.09961
F12 0.00109 0.00417 0.00526
Na1 -0.00466 -0.00072 0.01003
Na2 0.00525 -0.00018 -0.02777
Si1 -0.00378 0.00054 -0.01617
Ti1 -0.00202 0.00036 0.44695
```

The force constants are Φ(iα, jβ) = −ΔF(jβ)/Δu(iα), with the forces at rest taken off. In the first cell the force on Li1 changes by -0.06195 eV/Å along its shift, so its spring that way is 0.06195/0.015 = 4.130 eV/Å² from this one sense. The two senses are averaged, and symmetry supplies the other atoms.

An exact Φ is symmetric, and each row sums to zero over the atoms, since moving the whole crystal costs nothing. The raw one is asymmetric by 0.0023 eV/Å² in root mean square and 0.058 at most, and its sums miss zero by up to 0.0025. Both faults were taken out. That repair, weighted by the masses and applied to a mode's eigenvector, measures the mode's noise, which is taken as no less than the root-mean-square asymmetry divided by the mode's mean mass, weighted by the squared displacements. For the lowest mode its size is 0.000292 eV/Å²/amu, which is worth 521.47 × √0.000292 = 8.9 cm⁻¹. A mode whose frequency is under its own noise can't be told from zero.

Each site's own block of Φ gives the springs that hold it when all other atoms stand still, and the frequencies at which it would rattle alone:

| Site | Atoms | Principal springs (eV/Å²) | Lone frequencies (cm⁻¹) |
| --- | --- | --- | --- |
| Li1 | 1 | 2.21 4.24 4.67 | 294 408 428 |
| Li2 | 1 | 2.15 4.35 4.98 | 290 413 442 |
| F1 | 2 | 2.82 5.07 17.64 | 201 269 502 |
| F2 | 2 | 2.74 5.15 17.64 | 198 271 502 |
| F3 | 2 | 5.62 8.02 20.62 | 284 339 543 |
| F4 | 2 | 2.70 5.07 17.13 | 196 269 495 |
| F5 | 2 | 5.61 7.84 21.04 | 283 335 549 |
| F9 | 2 | 5.56 8.13 20.90 | 282 341 547 |
| Na1 | 1 | 2.72 3.52 3.78 | 179 204 211 |
| Na2 | 1 | 3.15 3.49 4.02 | 193 203 218 |
| Si1 | 1 | 35.39 38.56 42.34 | 585 611 640 |
| Ti1 | 1 | 26.34 29.80 36.91 | 387 411 458 |

### The modes

Dividing Φ by the square roots of the two masses gives the dynamical matrix, whose eigenvalues are the squared frequencies. Three are the crystal's rigid translations, which leaves 51 optical modes. The matrix was first split by the point group's representations, so that each mode has a label however close two frequencies lie. By symmetry the optical modes are 23A + 28B, allowed in both Raman and infrared spectra.

For the highest mode the eigenvalue is 2.2763 eV/Å²/amu, and 521.47 × √2.2763 = 786.8 cm⁻¹. These are transverse frequencies, without the field of a long polar wave. The number of atoms that take part is the inverse of the sum of the squares of their shares of the kinetic energy.

| Mode | cm⁻¹ | THz | Symmetry | Allowed in | Atoms taking part | Kinetic energy and motion |
| --- | --- | --- | --- | --- | --- | --- |
| 1 | 61.2 | 1.83 | B | Raman and infrared | 12.1 | F 77% |
| 2 | 91.1 | 2.73 | B | Raman and infrared | 13.1 | F 82% |
| 3 | 102.3 | 3.07 | B | Raman and infrared | 14.8 | F 63%, Na 15% |
| 4 | 124.7 | 3.74 | B | Raman and infrared | 13.8 | F 77%, Na 21% |
| 5 | 129.3 | 3.88 | A | Raman and infrared | 6.5 | F 92% |
| 6 | 135.0 | 4.05 | B | Raman and infrared | 11.2 | F 90% |
| 7 | 140.4 | 4.21 | A | Raman and infrared | 7.8 | F 88% |
| 8 | 141.5 | 4.24 | B | Raman and infrared | 15.0 | F 77% |
| 9 | 154.2 | 4.62 | A | Raman and infrared | 13.0 | F 58%, Na 24% |
| 10 | 172.1 | 5.16 | B | Raman and infrared | 7.3 | F 76%, Na 19% |
| 11 | 174.9 | 5.24 | A | Raman and infrared | 8.8 | F 61%, Na 34% |
| 12 | 185.3 | 5.56 | B | Raman and infrared | 2.6 | Na 80% |
| 13 | 186.6 | 5.59 | A | Raman and infrared | 5.9 | F 58%, Na 41% |
| 14 | 198.2 | 5.94 | B | Raman and infrared | 3.1 | Na 57%, F 39% |
| 15 | 210.2 | 6.30 | B | Raman and infrared | 7.4 | Li 33%, F 30%, Na 19% |
| 16 | 222.7 | 6.68 | A | Raman and infrared | 7.2 | F 66%, Na 32% |
| 17 | 227.3 | 6.81 | A | Raman and infrared | 6.1 | F 64%, Na 35% |
| 18 | 230.3 | 6.90 | B | Raman and infrared | 5.7 | Na 51%, F 37% |
| 19 | 249.1 | 7.47 | B | Raman and infrared | 7.3 | Na 46%, F 41% |
| 20 | 260.7 | 7.82 | B | Raman and infrared | 9.4 | F 47%, Li 27%, Na 21% |
| 21 | 267.8 | 8.03 | A | Raman and infrared | 8.6 | F 86% |
| 22 | 271.4 | 8.14 | B | Raman and infrared | 9.4 | F 75% |
| 23 | 285.0 | 8.54 | A | Raman and infrared | 7.4 | F 97% |
| 24 | 294.6 | 8.83 | A | Raman and infrared | 6.8 | F 97% |
| 25 | 299.4 | 8.98 | B | Raman and infrared | 4.8 | F 54%, Li 42% |
| 26 | 310.3 | 9.30 | B | Raman and infrared | 5.3 | F 56%, Li 37% |
| 27 | 329.7 | 9.88 | A | Raman and infrared | 7.6 | F 93% |
| 28 | 338.9 | 10.16 | B | Raman and infrared | 5.4 | F 77% |
| 29 | 356.9 | 10.70 | A | Raman and infrared | 7.4 | F 86% |
| 30 | 370.5 | 11.11 | B | Raman and infrared | 3.6 | Li 52%, F 44% |
| 31 | 388.8 | 11.66 | A | Raman and infrared | 6.0 | F 63%, Li 35% |
| 32 | 402.2 | 12.06 | A | Raman and infrared | 2.9 | Li 61%, F 39% |
| 33 | 402.6 | 12.07 | B | Raman and infrared | 2.0 | Li 79%, F 20% |
| 34 | 415.6 | 12.46 | B | Raman and infrared | 7.4 | F 74%, Li 25% |
| 35 | 420.1 | 12.59 | A | Raman and infrared | 6.0 | F 93% |
| 36 | 451.1 | 13.52 | A | Raman and infrared | 8.3 | F 61%, Li 38% |
| 37 | 465.0 | 13.94 | B | Raman and infrared | 8.0 | F 79%, Si 16% |
| 38 | 486.8 | 14.59 | B | Raman and infrared | 8.9 | F 86% |
| 39 | 489.7 | 14.68 | A | Raman and infrared | 7.8 | F 86% |
| 40 | 490.0 | 14.69 | B | Raman and infrared | 9.3 | F 92% |
| 41 | 493.7 | 14.80 | A | Raman and infrared | 9.4 | F 88% |
| 42 | 512.7 | 15.37 | B | Raman and infrared | 6.6 | F 85% |
| 43 | 523.4 | 15.69 | A | Raman and infrared | 9.0 | F 75%, Li 22% |
| 44 | 574.4 | 17.22 | B | Raman and infrared | 4.5 | F 56%, Ti 39% |
| 45 | 590.1 | 17.69 | B | Raman and infrared | 4.9 | F 51%, Ti 39% |
| 46 | 613.3 | 18.39 | A | Raman and infrared | 5.6 | F 95% |
| 47 | 622.6 | 18.67 | A | Raman and infrared | 5.8 | F 57%, Ti 34% |
| 48 | 659.8 | 19.78 | A | Raman and infrared | 6.2 | F 99%; stretches Si–F |
| 49 | 717.3 | 21.50 | B | Raman and infrared | 2.6 | Si 58%, F 39%; stretches Si–F |
| 50 | 737.3 | 22.10 | B | Raman and infrared | 2.6 | Si 60%, F 36%; stretches Si–F |
| 51 | 786.8 | 23.59 | A | Raman and infrared | 3.0 | Si 56%, F 36%; stretches Si–F |

The eigenvectors of the lowest and highest modes follow, weighted by mass and of unit length, with one partner of any degenerate set:

| Atom | 61 cm⁻¹ (B) | 91 cm⁻¹ (B) | 102 cm⁻¹ (B) | 737 cm⁻¹ (B) | 787 cm⁻¹ (A) |
| --- | --- | --- | --- | --- | --- |
| Li1 | 0.052 0.000 0.084 | 0.100 0.000 0.046 | -0.072 0.000 0.074 | -0.008 0.000 0.172 | 0.000 0.067 0.000 |
| Li2 | -0.036 0.000 -0.075 | -0.165 0.000 -0.042 | 0.113 0.000 -0.067 | -0.040 0.000 -0.065 | 0.000 -0.136 0.000 |
| F1 | -0.187 0.063 -0.200 | -0.123 0.169 -0.031 | 0.137 -0.083 -0.100 | -0.006 -0.015 -0.011 | 0.057 0.100 0.047 |
| F2 | -0.092 0.111 -0.002 | 0.295 0.096 -0.104 | -0.016 -0.093 -0.200 | -0.007 0.014 -0.019 | -0.057 0.095 -0.037 |
| F3 | 0.193 0.080 0.155 | -0.100 -0.153 0.070 | -0.104 -0.046 0.188 | -0.148 0.011 0.185 | -0.005 -0.061 0.012 |
| F4 | -0.199 0.096 -0.163 | 0.089 -0.173 -0.066 | 0.124 -0.029 -0.165 | 0.018 -0.002 -0.021 | 0.000 0.043 0.011 |
| F5 | 0.228 -0.098 0.237 | 0.123 -0.182 0.085 | -0.179 0.126 0.081 | 0.160 0.174 0.107 | -0.143 -0.213 -0.092 |
| F6 | 0.228 0.098 0.237 | 0.123 0.182 0.085 | -0.179 -0.126 0.081 | 0.160 -0.174 0.107 | 0.143 -0.213 0.092 |
| F7 | -0.092 -0.111 -0.002 | 0.295 -0.096 -0.104 | -0.016 0.093 -0.200 | -0.007 -0.014 -0.019 | 0.057 0.095 0.037 |
| F8 | 0.193 -0.080 0.155 | -0.100 0.153 0.070 | -0.104 0.046 0.188 | -0.148 -0.011 0.185 | 0.005 -0.061 -0.012 |
| F9 | 0.114 -0.112 0.028 | -0.309 -0.149 0.078 | -0.018 0.106 0.271 | 0.139 -0.153 0.115 | 0.145 -0.201 0.098 |
| F10 | -0.187 -0.063 -0.200 | -0.123 -0.169 -0.031 | 0.137 0.083 -0.100 | -0.006 0.015 -0.011 | -0.057 0.100 -0.047 |
| F11 | -0.199 -0.096 -0.163 | 0.089 0.173 -0.066 | 0.124 0.029 -0.165 | 0.018 0.002 -0.021 | 0.000 0.043 -0.011 |
| F12 | 0.114 0.112 0.028 | -0.309 0.149 0.078 | -0.018 -0.106 0.271 | 0.139 0.153 0.115 | -0.145 -0.201 -0.098 |
| Na1 | 0.059 0.000 0.082 | -0.081 0.000 -0.167 | 0.089 0.000 0.292 | 0.008 0.000 0.024 | 0.000 0.020 0.000 |
| Na2 | -0.034 0.000 -0.074 | 0.008 0.000 0.154 | -0.058 0.000 -0.239 | 0.006 0.000 -0.014 | 0.000 -0.024 0.000 |
| Si1 | 0.217 0.000 0.178 | -0.130 0.000 0.089 | -0.110 0.000 0.242 | -0.242 0.000 -0.734 | 0.000 0.746 0.000 |
| Ti1 | -0.262 0.000 -0.213 | 0.209 0.000 -0.100 | 0.117 0.000 -0.320 | -0.002 0.000 0.064 | 0.000 -0.242 0.000 |

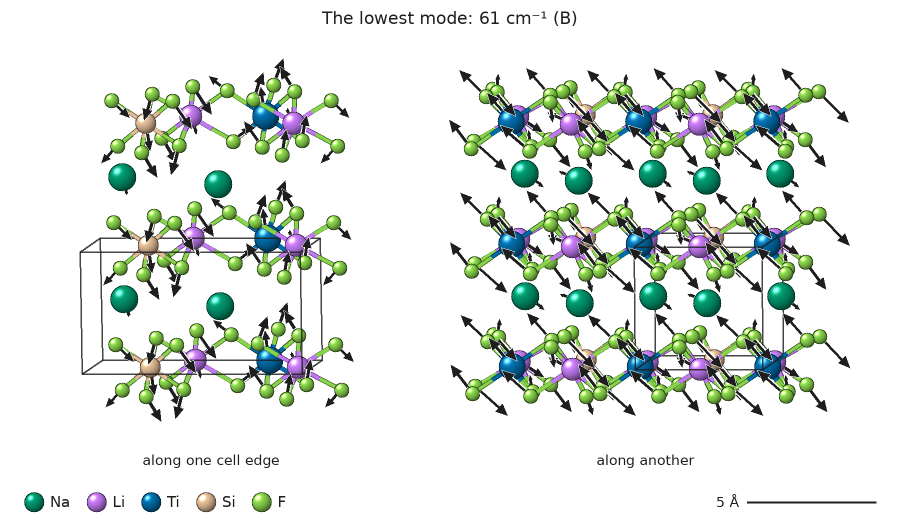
The lowest mode of ordering S20 (P2), at 61 cm⁻¹ (B). Its kinetic energy and motion: F 77%. The arrows give the atoms' displacements, much enlarged and seen along two edges of the cell. Those under 15% of the largest are left out.

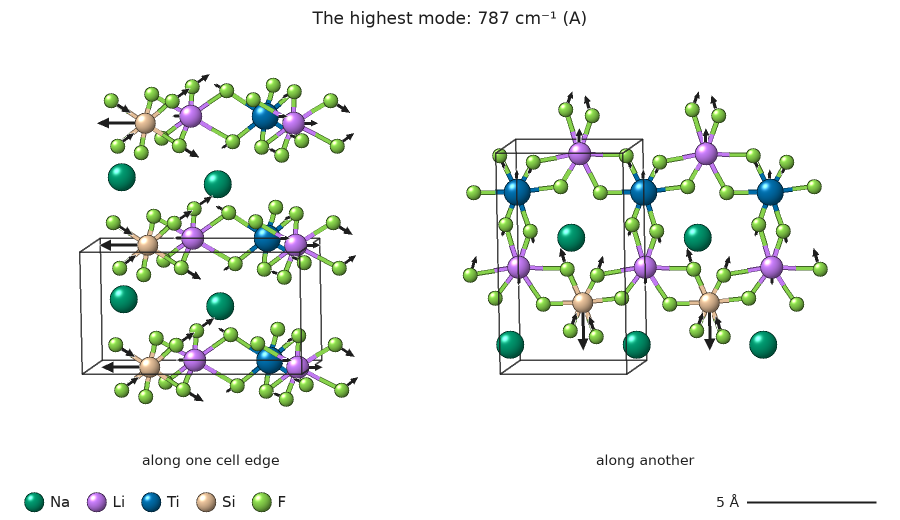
The highest mode of ordering S20 (P2), at 787 cm⁻¹ (A). Its kinetic energy and motion: Si 56%, F 36%; stretches Si–F. The arrows give the atoms' displacements, much enlarged and seen along two edges of the cell. Those under 15% of the largest are left out.

### Convergence and error bars

To test the settings, a mode was frozen in, by 0.03 Å for the atom that moves most, in both senses. The table has its normal coordinate Q in Å √amu, and the returned forces projected on it, in eV/(Å √amu). The frequency is 521.47 times the root of (F₋ − F₊)/2Q.

| Mode | k-mesh | Cutoff (eV) | Q | F₊ | F₋ | cm⁻¹ |
| --- | --- | --- | --- | --- | --- | --- |
| 125 cm⁻¹ (B) | 5×5×3 | 500 | 0.42071 | -0.024126 | 0.024126 | 124.88 |
| 125 cm⁻¹ (B) | 7×7×4 | 500 | 0.42071 | -0.024126 | 0.024126 | 124.88 |
| 125 cm⁻¹ (B) | 5×5×3 | 650 | 0.42071 | -0.024145 | 0.024145 | 124.93 |
| 787 cm⁻¹ (A) | 5×5×3 | 500 | 0.21302 | -0.488163 | 0.484779 | 788.04 |
| 787 cm⁻¹ (A) | 7×7×4 | 500 | 0.21302 | -0.488164 | 0.484779 | 788.04 |
| 787 cm⁻¹ (A) | 5×5×3 | 650 | 0.21302 | -0.487960 | 0.484575 | 787.88 |

So the mode at 125 cm⁻¹ (B) moves by 0.00 for the finer mesh, 0.05 for the higher cutoff, 0.18 for freezing the mode in place of single atoms and 0.13 for the noise in the force constants, which add in quadrature to ±0.3 cm⁻¹.

So the mode at 787 cm⁻¹ (A) moves by 0.00 for the finer mesh, 0.16 for the higher cutoff, 1.28 for freezing the mode in place of single atoms and 0.05 for the noise in the force constants, which add in quadrature to ±1.3 cm⁻¹.

The error bars are numerical, and rounded up. They leave out the functional's own error, which is usually the larger, and all effects of temperature.

### Against the learned potential

The search for structures calculated the same modes in its learned interatomic potential, which is neither PET-MAD nor PET-OMat, and returned the frequencies in the last column.

| Place | DFT (cm⁻¹) | Potential (cm⁻¹) |
| --- | --- | --- |
| 1 | 61 | 64 |
| 2 | 91 | 92 |
| 3 | 102 | 101 |
| 4 | 125 | 127 |
| 5 | 129 | 128 |
| 6 | 135 | 132 |
| 7 | 140 | 134 |
| 8 | 141 | 138 |
| 9 | 154 | 152 |
| 10 | 172 | 170 |
| 11 | 175 | 171 |
| 12 | 185 | 175 |
| 13 | 187 | 181 |
| 14 | 198 | 187 |
| 15 | 210 | 208 |
| 16 | 223 | 214 |
| 17 | 227 | 219 |
| 18 | 230 | 222 |
| 19 | 249 | 234 |
| 20 | 261 | 256 |
| 21 | 268 | 270 |
| 22 | 271 | 276 |
| 23 | 285 | 288 |
| 24 | 295 | 295 |
| 25 | 299 | 297 |
| 26 | 310 | 305 |
| 27 | 330 | 335 |
| 28 | 339 | 337 |
| 29 | 357 | 356 |
| 30 | 370 | 367 |
| 31 | 389 | 389 |
| 32 | 402 | 396 |
| 33 | 403 | 398 |
| 34 | 416 | 417 |
| 35 | 420 | 426 |
| 36 | 451 | 450 |
| 37 | 465 | 473 |
| 38 | 487 | 495 |
| 39 | 490 | 498 |
| 40 | 490 | 498 |
| 41 | 494 | 501 |
| 42 | 513 | 521 |
| 43 | 523 | 529 |
| 44 | 574 | 584 |
| 45 | 590 | 598 |
| 46 | 613 | 630 |
| 47 | 623 | 635 |
| 48 | 660 | 675 |
| 49 | 717 | 738 |
| 50 | 737 | 757 |
| 51 | 787 | 807 |

Paired in order of frequency, the learned potential's 51 optical modes differ from DFT's by 8 cm⁻¹ in root mean square, and by 21 at most. Above 100 cm⁻¹ the potential is 0.3% lower at the median. Its lowest is 64 cm⁻¹ and its highest 807. Each method is on its own relaxed cell.

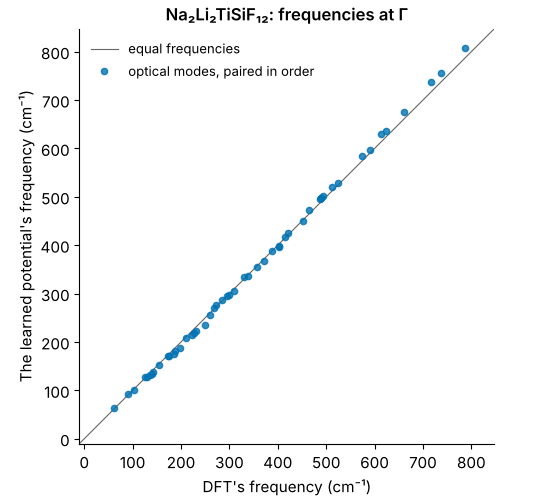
The optical frequencies at Γ of ordering S20 (P2), in the learned potential against DFT, paired in order of frequency and not by symmetry. An imaginary frequency is drawn as negative.

```
Our DFT code, r²SCAN+rVV10, a relaxation of the cell and the atoms: 18 atoms (P2 at rest), 5×5×3 k-points, 500 eV, 65 s on 16 CPU threads (Intel(R) Xeon(R) Processor @ 2.30GHz)
Our DFT code, r²SCAN+rVV10, the forces and stress at rest: 18 atoms (P2 at rest), 5×5×3 k-points, 500 eV, 10 s on 16 CPU threads (Intel(R) Xeon(R) Processor)
Our DFT code, r²SCAN+rVV10, the forces of a displaced cell: 18 atoms (P2 at rest), 5×5×3 k-points, 500 eV, 17 s (median of 34 runs) on 16 CPU threads (Intel(R) Xeon(R) Processor @ 2.30GHz)
Our DFT code, r²SCAN+rVV10, the forces of a displaced cell: 18 atoms (P2 at rest), 5×5×3 k-points, 500 eV, 14 s (median of 20 runs) on 16 CPU threads (Intel(R) Xeon(R) Processor)
Our DFT code, r²SCAN+rVV10, the forces of a frozen mode: 18 atoms (P2 at rest), 5×5×3 k-points, 500 eV, 14 s on 16 CPU threads (Intel(R) Xeon(R) Processor)
Our DFT code, r²SCAN+rVV10, the forces of a frozen mode: 18 atoms (P2 at rest), 5×5×3 k-points, 500 eV, 13 s (median of 3 runs) on 16 CPU threads (Intel(R) Xeon(R) Processor @ 2.30GHz)
Our DFT code, r²SCAN+rVV10, the forces of a frozen mode: 18 atoms (P2 at rest), 7×7×4 k-points, 500 eV, 19 s (median of 4 runs) on 16 CPU threads (Intel(R) Xeon(R) Processor @ 2.30GHz)
Our DFT code, r²SCAN+rVV10, the forces of a frozen mode: 18 atoms (P2 at rest), 5×5×3 k-points, 650 eV, 20 s (median of 2 runs) on 16 CPU threads (Intel(R) Xeon(R) Processor @ 2.30GHz)
Our DFT code, r²SCAN+rVV10, the forces of a frozen mode: 18 atoms (P2 at rest), 5×5×3 k-points, 650 eV, 15 s (median of 2 runs) on 16 CPU threads (Intel(R) Xeon(R) Processor)
```

### Limits

Only Γ was calculated, so these modes say nothing of distortions that enlarge the cell. They are harmonic, at 0 K.

## Permittivity and Born charges: polymorph F3 of Na2Li2TiSiF12

Polymorph F3 of Na2Li2TiSiF12 has several orderings, and each that is calculated stands for those nearest to it. At 300 K, ordering S20 (P2) stands for 72% of the polymorph. Orderings that stand for the other 28% weren't taken further.

### The electrons' response

A steady field polarises the electrons while the nuclei stay where they are. Density-functional perturbation theory gives that response, local fields included, here in r²SCAN in our DFT code, starting from a mesh of 4×4×2 k-points. The cell is the one that was relaxed for the vibrations, in r²SCAN+rVV10, and the axes are its Cartesian ones. The gap in this run is 5.44 eV.

It printed the following, with the sites numbered from 0 in the order Li1, Li2, F1, F2, F3, F4, F5, F6, F7, F8, F9, F10, F11, F12, Na1, Na2, Si1, Ti1.

```
  ε∞ (high-frequency dielectric tensor):
        1.967053     0.000000    -0.003181
        0.000000     2.028222    -0.000000
       -0.003181    -0.000000     2.043090
  Born effective charges Z* (e; rows j = field, columns β = displacement):
    site 0:
         0.76695   -0.00000   -0.02743
        -0.00000    1.23974   -0.00000
        -0.02738   -0.00000    1.10477
    site 1:
         0.71643    0.00000    0.02969
        -0.00000    1.11682   -0.00000
         0.02844   -0.00000    1.24561
    site 2:
        -0.98028   -0.46819   -0.21212
        -0.41572   -1.16849   -0.37148
        -0.20298   -0.37581   -0.94676
    site 3:
        -0.99107    0.43977   -0.26282
         0.37218   -1.28235    0.27659
        -0.27601    0.31912   -0.80905
    site 4:
        -0.85339    0.05405    0.22929
         0.05255   -0.84035    0.04765
         0.23867    0.04009   -1.12634
    site 5:
        -0.96812   -0.03266    0.50593
        -0.04504   -0.61129   -0.04585
         0.48567   -0.08928   -1.54607
    site 6:
        -0.84206   -0.21899   -0.07677
        -0.24070   -1.07941   -0.20173
        -0.07079   -0.18439   -0.89802
    site 7:
        -0.84206    0.21899   -0.07677
         0.24070   -1.07941    0.20173
        -0.07079    0.18439   -0.89802
    site 8:
        -0.99107   -0.43977   -0.26282
        -0.37218   -1.28235   -0.27659
        -0.27601   -0.31912   -0.80905
    site 9:
        -0.85339   -0.05405    0.22929
        -0.05255   -0.84035   -0.04765
         0.23867   -0.04009   -1.12634
    site 10:
        -0.83712    0.15949   -0.17353
         0.18570   -1.15750    0.15263
        -0.16327    0.15098   -0.83524
    site 11:
        -0.98028    0.46819   -0.21212
         0.41572   -1.16849    0.37148
        -0.20298    0.37581   -0.94676
    site 12:
        -0.96812    0.03266    0.50593
         0.04504   -0.61129    0.04585
         0.48567    0.08928   -1.54607
    site 13:
        -0.83712   -0.15949   -0.17353
        -0.18570   -1.15750   -0.15263
        -0.16327   -0.15098   -0.83524
    site 14:
         1.20615   -0.00000   -0.03147
        -0.00000    1.17192   -0.00000
         0.02305   -0.00000    1.04145
    site 15:
         1.23460    0.00000    0.03095
        -0.00000    1.02570   -0.00000
        -0.02595   -0.00000    1.14664
    site 16:
         3.10111    0.00000    0.02643
        -0.00000    3.75510    0.00000
        -0.00456    0.00000    3.48100
    site 17:
         3.91883   -0.00000   -0.04810
        -0.00000    3.96952    0.00000
        -0.01617    0.00000    4.30350
  Z* charge neutrality: 6.171e-4 e pre-enforcement
```

The principal values of the electronic permittivity ε∞ are 1.967, 2.028 and 2.043, with a mean of 2.013. Their square roots, 1.402, 1.424 and 1.429, are the refractive indices well below the gap and above the vibrations.

### Born charges

A Born charge Z*(αβ) is the dipole along α that appears for each Å that the atom moves along β, which is also the force along β in a field along α. The charges have to sum to zero over the cell. Our DFT code's raw ones missed that by 0.00062 e, which it took off itself. The printed tensors come to the following in e, for one atom of each site:

| Site | Atoms | Mean | Principal values of the symmetric part |
| --- | --- | --- | --- |
| Li1 | 1 | 1.037 | 0.76 1.11 1.24 |
| Li2 | 1 | 1.026 | 0.71 1.12 1.25 |
| F1 | 2 | -1.032 | -1.75 -0.76 -0.59 |
| F2 | 2 | -1.027 | -1.74 -0.73 -0.62 |
| F3 | 2 | -0.940 | -1.26 -0.87 -0.69 |
| F4 | 2 | -1.042 | -1.83 -0.72 -0.57 |
| F5 | 2 | -0.940 | -1.32 -0.81 -0.69 |
| F9 | 2 | -0.943 | -1.32 -0.84 -0.67 |
| Na1 | 1 | 1.140 | 1.04 1.17 1.21 |
| Na2 | 1 | 1.136 | 1.03 1.15 1.23 |
| Si1 | 1 | 3.446 | 3.10 3.48 3.76 |
| Ti1 | 1 | 4.064 | 3.92 3.97 4.31 |

The mean Born charges are +1.03 on Li (nominally +1), -0.99 on F (nominally -1), +1.14 on Na (nominally +1), +3.45 on Si (nominally +4) and +4.06 on Ti (nominally +4). A Born charge differs from the ion's own charge because electrons shift along the bonds as their lengths change. The nominal charges are only those assumed for the formula, and needn't be the ions' own.

### The lattice's part

In a slow field the ions move too, along the modes that were calculated for the vibrations at Γ. A mode with the mass-weighted eigenvector e has the dipole p(α) = Σ Z*(αβ) e(β)/√m, summed over the atoms, and adds 4π(e²/4πε₀) p(α) p(β)/(V ω²) to the permittivity, where e²/4πε₀ = 14.400 eV Å.

For the mode that adds most, at 125 cm⁻¹ (B), |p|² is 0.06520 e²/amu, ω² is 0.05718 eV/Å²/amu and V is 205.29 Å³. So it adds 4π × 14.400 × 0.06520/(205.29 × 0.05718) = 1.005 to the trace, or 0.335 to the mean. All the real modes that carry a dipole follow.

| cm⁻¹ | Symmetry | Dipole p (e/√amu) | Δε xx | yy | zz | yz | xz | xy | Mean |
| --- | --- | --- | --- | --- | --- | --- | --- | --- | --- |
| 61.2 | B | -0.0044 0.0000 -0.0075 | 0.001 | 0.000 | 0.004 | 0.000 | 0.002 | 0.000 | 0.002 |
| 91.1 | B | -0.0102 0.0000 -0.0138 | 0.003 | 0.000 | 0.006 | 0.000 | 0.004 | 0.000 | 0.003 |
| 102.3 | B | 0.0087 0.0000 -0.0209 | 0.002 | 0.000 | 0.010 | 0.000 | -0.004 | 0.000 | 0.004 |
| 124.7 | B | 0.2553 0.0000 0.0054 | 1.005 | 0.000 | 0.000 | 0.000 | 0.021 | 0.000 | 0.335 |
| 129.3 | A | 0.0000 -0.1276 0.0000 | 0.000 | 0.234 | 0.000 | 0.000 | 0.000 | 0.000 | 0.078 |
| 135.0 | B | 0.0061 0.0000 0.1483 | 0.000 | 0.000 | 0.289 | 0.000 | 0.012 | 0.000 | 0.097 |
| 140.4 | A | 0.0000 0.0665 0.0000 | 0.000 | 0.054 | 0.000 | 0.000 | 0.000 | 0.000 | 0.018 |
| 141.5 | B | 0.0293 0.0000 0.0313 | 0.010 | 0.000 | 0.012 | 0.000 | 0.011 | 0.000 | 0.007 |
| 154.2 | A | 0.0000 -0.0849 0.0000 | 0.000 | 0.073 | 0.000 | 0.000 | 0.000 | 0.000 | 0.024 |
| 172.1 | B | -0.0133 0.0000 -0.2622 | 0.001 | 0.000 | 0.556 | 0.000 | 0.028 | 0.000 | 0.186 |
| 174.9 | A | 0.0000 -0.0758 0.0000 | 0.000 | 0.045 | 0.000 | 0.000 | 0.000 | 0.000 | 0.015 |
| 185.3 | B | -0.0790 0.0000 0.1487 | 0.044 | 0.000 | 0.154 | 0.000 | -0.082 | 0.000 | 0.066 |
| 186.6 | A | 0.0000 0.3345 0.0000 | 0.000 | 0.770 | 0.000 | 0.000 | 0.000 | 0.000 | 0.257 |
| 198.2 | B | 0.0538 0.0000 0.2049 | 0.018 | 0.000 | 0.256 | 0.000 | 0.067 | 0.000 | 0.091 |
| 210.2 | B | -0.1984 0.0000 -0.0031 | 0.213 | 0.000 | 0.000 | 0.000 | 0.003 | 0.000 | 0.071 |
| 222.7 | A | 0.0000 0.1789 0.0000 | 0.000 | 0.155 | 0.000 | 0.000 | 0.000 | 0.000 | 0.052 |
| 227.3 | A | 0.0000 -0.0007 0.0000 | 0.000 | 0.000 | 0.000 | 0.000 | 0.000 | 0.000 | 0.000 |
| 230.3 | B | -0.0729 0.0000 0.0964 | 0.024 | 0.000 | 0.042 | 0.000 | -0.032 | 0.000 | 0.022 |
| 249.1 | B | -0.3211 0.0000 0.0967 | 0.398 | 0.000 | 0.036 | 0.000 | -0.120 | 0.000 | 0.145 |
| 260.7 | B | -0.1257 0.0000 -0.1968 | 0.056 | 0.000 | 0.137 | 0.000 | 0.087 | 0.000 | 0.064 |
| 267.8 | A | 0.0000 -0.1799 0.0000 | 0.000 | 0.108 | 0.000 | 0.000 | 0.000 | 0.000 | 0.036 |
| 271.4 | B | 0.1007 0.0000 0.1469 | 0.033 | 0.000 | 0.070 | 0.000 | 0.048 | 0.000 | 0.034 |
| 285.0 | A | 0.0000 0.0940 0.0000 | 0.000 | 0.026 | 0.000 | 0.000 | 0.000 | 0.000 | 0.009 |
| 294.6 | A | 0.0000 0.0561 0.0000 | 0.000 | 0.009 | 0.000 | 0.000 | 0.000 | 0.000 | 0.003 |
| 299.4 | B | -0.1297 0.0000 0.0301 | 0.045 | 0.000 | 0.002 | 0.000 | -0.010 | 0.000 | 0.016 |
| 310.3 | B | -0.1536 0.0000 -0.0874 | 0.059 | 0.000 | 0.019 | 0.000 | 0.033 | 0.000 | 0.026 |
| 329.7 | A | 0.0000 -0.1240 0.0000 | 0.000 | 0.034 | 0.000 | 0.000 | 0.000 | 0.000 | 0.011 |
| 338.9 | B | -0.0809 0.0000 0.3080 | 0.014 | 0.000 | 0.198 | 0.000 | -0.052 | 0.000 | 0.071 |
| 356.9 | A | 0.0000 -0.3454 0.0000 | 0.000 | 0.224 | 0.000 | 0.000 | 0.000 | 0.000 | 0.075 |
| 370.5 | B | -0.0132 0.0000 0.3794 | 0.000 | 0.000 | 0.251 | 0.000 | -0.009 | 0.000 | 0.084 |
| 388.8 | A | 0.0000 -0.4834 0.0000 | 0.000 | 0.371 | 0.000 | 0.000 | 0.000 | 0.000 | 0.124 |
| 402.2 | A | 0.0000 0.6033 0.0000 | 0.000 | 0.539 | 0.000 | 0.000 | 0.000 | 0.000 | 0.180 |
| 402.6 | B | -0.0158 0.0000 -0.7126 | 0.000 | 0.000 | 0.751 | 0.000 | 0.017 | 0.000 | 0.250 |
| 415.6 | B | -0.0095 0.0000 0.1124 | 0.000 | 0.000 | 0.018 | 0.000 | -0.001 | 0.000 | 0.006 |
| 420.1 | A | 0.0000 0.1549 0.0000 | 0.000 | 0.033 | 0.000 | 0.000 | 0.000 | 0.000 | 0.011 |
| 451.1 | A | 0.0000 -0.0374 0.0000 | 0.000 | 0.002 | 0.000 | 0.000 | 0.000 | 0.000 | 0.001 |
| 465.0 | B | -0.1745 0.0000 0.0128 | 0.034 | 0.000 | 0.000 | 0.000 | -0.002 | 0.000 | 0.011 |
| 486.8 | B | 0.1050 0.0000 0.1753 | 0.011 | 0.000 | 0.031 | 0.000 | 0.019 | 0.000 | 0.014 |
| 489.7 | A | 0.0000 -0.0737 0.0000 | 0.000 | 0.005 | 0.000 | 0.000 | 0.000 | 0.000 | 0.002 |
| 490.0 | B | -0.0009 0.0000 -0.3165 | 0.000 | 0.000 | 0.100 | 0.000 | 0.000 | 0.000 | 0.033 |
| 493.7 | A | 0.0000 -0.4070 0.0000 | 0.000 | 0.163 | 0.000 | 0.000 | 0.000 | 0.000 | 0.054 |
| 512.7 | B | 0.0521 0.0000 0.2165 | 0.002 | 0.000 | 0.043 | 0.000 | 0.010 | 0.000 | 0.015 |
| 523.4 | A | 0.0000 0.0884 0.0000 | 0.000 | 0.007 | 0.000 | 0.000 | 0.000 | 0.000 | 0.002 |
| 574.4 | B | -0.7189 0.0000 0.2157 | 0.375 | 0.000 | 0.034 | 0.000 | -0.113 | 0.000 | 0.136 |
| 590.1 | B | 0.2152 0.0000 0.6872 | 0.032 | 0.000 | 0.325 | 0.000 | 0.102 | 0.000 | 0.119 |
| 613.3 | A | 0.0000 0.2174 0.0000 | 0.000 | 0.030 | 0.000 | 0.000 | 0.000 | 0.000 | 0.010 |
| 622.6 | A | 0.0000 -0.8118 0.0000 | 0.000 | 0.407 | 0.000 | 0.000 | 0.000 | 0.000 | 0.136 |
| 659.8 | A | 0.0000 0.0410 0.0000 | 0.000 | 0.001 | 0.000 | 0.000 | 0.000 | 0.000 | 0.000 |
| 717.3 | B | -0.7878 0.0000 0.2106 | 0.289 | 0.000 | 0.021 | 0.000 | -0.077 | 0.000 | 0.103 |
| 737.3 | B | -0.2356 0.0000 -0.6034 | 0.024 | 0.000 | 0.161 | 0.000 | 0.063 | 0.000 | 0.062 |
| 786.8 | A | 0.0000 0.4885 0.0000 | 0.000 | 0.092 | 0.000 | 0.000 | 0.000 | 0.000 | 0.031 |

With ε∞, the static permittivity is:

```
4.662  0.000  0.022
0.000  5.409  0.000
0.022  0.000  5.569
```

Its principal values are 4.66, 5.41 and 5.57, with a mean of 5.21, of which the lattice gives 61%. It is the value at fixed cell shape, harmonic and at 0 K.

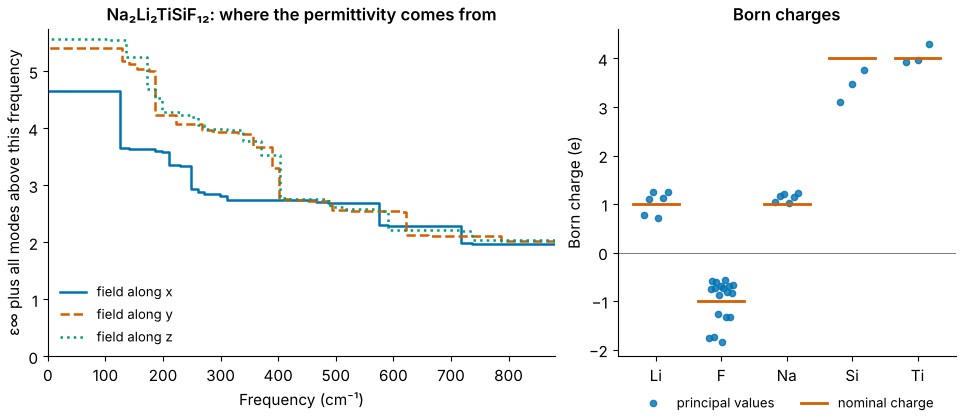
Left: the diagonal entries of the permittivity of ordering S20 (P2), as ε∞ plus what each real polar mode adds, summed from the highest mode down, so that they reach the static values at zero frequency. Right: the three principal values of the Born charge of each site, by element.

### Longitudinal modes

A long longitudinal wave of polarisation carries its own field, which stiffens it. For a wave along the unit vector q, the dynamical matrix gains 4π(e²/4πε₀) (q·p)(q·p)′/(V q·ε∞·q) between any two polar modes. The table has the polar modes' frequencies in cm⁻¹, in order, without that field and for waves along each axis. A row needn't be one mode throughout, since the field mixes them.

| No field | q along x | q along y | q along z |
| --- | --- | --- | --- |
| 61.2 | 61.2 | 61.2 | 61.2 |
| 91.1 | 91.1 | 91.1 | 91.1 |
| 102.3 | 102.3 | 102.3 | 102.4 |
| 124.7 | 129.3 | 124.7 | 124.7 |
| 129.3 | 135.0 | 131.4 | 129.3 |
| 135.0 | 138.2 | 135.0 | 137.7 |
| 140.4 | 140.4 | 141.1 | 140.4 |
| 141.5 | 142.3 | 141.5 | 141.6 |
| 154.2 | 154.2 | 155.1 | 154.2 |
| 172.1 | 172.1 | 172.1 | 174.9 |
| 174.9 | 174.9 | 175.3 | 178.0 |
| 185.3 | 186.2 | 185.3 | 186.6 |
| 186.6 | 186.6 | 198.2 | 188.4 |
| 198.2 | 198.5 | 200.2 | 205.8 |
| 210.2 | 215.3 | 210.2 | 210.2 |
| 222.7 | 222.7 | 227.3 | 222.7 |
| 227.3 | 227.3 | 227.8 | 227.3 |
| 230.3 | 230.8 | 230.3 | 231.4 |
| 249.1 | 258.0 | 249.1 | 249.9 |
| 260.7 | 267.2 | 260.7 | 264.1 |
| 267.8 | 267.8 | 271.0 | 267.8 |
| 271.4 | 276.9 | 271.4 | 274.3 |
| 285.0 | 285.0 | 285.9 | 285.0 |
| 294.6 | 294.6 | 294.9 | 294.6 |
| 299.4 | 302.0 | 299.4 | 299.5 |
| 310.3 | 316.4 | 310.3 | 310.8 |
| 329.7 | 329.7 | 330.5 | 329.7 |
| 338.9 | 340.3 | 338.9 | 343.8 |
| 356.9 | 356.9 | 361.8 | 356.9 |
| 370.5 | 370.5 | 370.5 | 376.4 |
| 388.8 | 388.8 | 393.6 | 388.8 |
| 402.2 | 402.2 | 402.6 | 402.2 |
| 402.6 | 402.7 | 415.6 | 415.3 |
| 415.6 | 415.6 | 419.0 | 420.1 |
| 420.1 | 420.1 | 449.2 | 450.4 |
| 451.1 | 451.1 | 452.9 | 451.1 |
| 465.0 | 467.3 | 465.0 | 465.0 |
| 486.8 | 487.7 | 486.8 | 487.5 |
| 489.7 | 489.7 | 489.8 | 489.7 |
| 490.0 | 490.0 | 490.0 | 493.7 |
| 493.7 | 493.7 | 512.7 | 501.7 |
| 512.7 | 512.8 | 514.9 | 521.1 |
| 523.4 | 523.4 | 525.8 | 523.4 |
| 574.4 | 588.2 | 574.4 | 575.7 |
| 590.1 | 613.3 | 590.1 | 613.3 |
| 613.3 | 616.0 | 613.9 | 622.6 |
| 622.6 | 622.6 | 659.7 | 646.3 |
| 659.8 | 659.8 | 700.4 | 659.8 |
| 717.3 | 735.3 | 717.3 | 719.2 |
| 737.3 | 786.8 | 737.3 | 786.8 |
| 786.8 | 797.2 | 825.1 | 797.7 |

The Lyddane–Sachs–Teller relation checks the bookkeeping: the product of the squared frequencies with the field, over that without it, has to equal ε(0)/ε∞ along q. Along x the product is 2.370, and 4.662/1.967 = 2.370. Along y the product is 2.667, and 5.409/2.028 = 2.667. Along z the product is 2.726, and 5.569/2.043 = 2.726.

Over all directions the highest polar vibration reaches 825 cm⁻¹, against 787 without the field.

### Error bars

The response was calculated again on the same structure on a mesh of 6×5×3, to see how much rests on the k-points. That run printed:

```
  ε∞ (high-frequency dielectric tensor):
        1.967078     0.000000    -0.003182
        0.000000     2.028303    -0.000000
       -0.003182    -0.000000     2.043109
  Born effective charges Z* (e; rows j = field, columns β = displacement):
    site 0:
         0.76694   -0.00000   -0.02743
        -0.00000    1.23974   -0.00000
        -0.02738   -0.00000    1.10477
    site 1:
         0.71643    0.00000    0.02969
        -0.00000    1.11682   -0.00000
         0.02844   -0.00000    1.24561
    site 2:
        -0.98028   -0.46819   -0.21212
        -0.41572   -1.16849   -0.37148
        -0.20298   -0.37581   -0.94676
    site 3:
        -0.99107    0.43977   -0.26282
         0.37218   -1.28236    0.27659
        -0.27601    0.31912   -0.80905
    site 4:
        -0.85339    0.05405    0.22929
         0.05256   -0.84035    0.04765
         0.23867    0.04009   -1.12634
    site 5:
        -0.96812   -0.03266    0.50593
        -0.04503   -0.61129   -0.04585
         0.48567   -0.08928   -1.54607
    site 6:
        -0.84206   -0.21899   -0.07678
        -0.24070   -1.07941   -0.20174
        -0.07079   -0.18439   -0.89803
    site 7:
        -0.84206    0.21899   -0.07678
         0.24070   -1.07941    0.20174
        -0.07079    0.18439   -0.89803
    site 8:
        -0.99107   -0.43977   -0.26282
        -0.37218   -1.28236   -0.27659
        -0.27601   -0.31912   -0.80905
    site 9:
        -0.85339   -0.05405    0.22929
        -0.05256   -0.84035   -0.04765
         0.23867   -0.04009   -1.12634
    site 10:
        -0.83712    0.15949   -0.17354
         0.18570   -1.15749    0.15264
        -0.16327    0.15098   -0.83524
    site 11:
        -0.98028    0.46819   -0.21212
         0.41572   -1.16849    0.37148
        -0.20298    0.37581   -0.94676
    site 12:
        -0.96812    0.03266    0.50593
         0.04503   -0.61129    0.04585
         0.48567    0.08928   -1.54607
    site 13:
        -0.83712   -0.15949   -0.17354
        -0.18570   -1.15749   -0.15264
        -0.16327   -0.15098   -0.83524
    site 14:
         1.20616   -0.00000   -0.03147
        -0.00000    1.17192   -0.00000
         0.02305   -0.00000    1.04145
    site 15:
         1.23460    0.00000    0.03095
        -0.00000    1.02570   -0.00000
        -0.02595   -0.00000    1.14664
    site 16:
         3.10111   -0.00000    0.02643
        -0.00000    3.75510    0.00000
        -0.00456    0.00000    3.48100
    site 17:
         3.91883   -0.00000   -0.04810
        -0.00000    3.96952    0.00000
        -0.01617    0.00000    4.30349
  Z* charge neutrality: 6.184e-4 e pre-enforcement
```

Its mean ε∞ is 2.0128, and its Born charges differ from the first run's by at most 0.001 e.

The response was calculated again on the same structure in HSE06, from a mesh of 3×3×2, to see how much rests on the functional. That run printed:

```
  ε∞ (high-frequency dielectric tensor):
        1.918635     0.000000    -0.002709
        0.000000     1.978842    -0.000000
       -0.002709    -0.000000     1.989721
  Born effective charges Z* (e; rows j = field, columns β = displacement):
    site 0:
         0.78166   -0.00000   -0.02284
        -0.00000    1.23513   -0.00000
        -0.02274   -0.00000    1.12057
    site 1:
         0.73806   -0.00000    0.02486
        -0.00000    1.12938   -0.00000
         0.02355   -0.00000    1.23701
    site 2:
        -0.99097   -0.46389   -0.20643
        -0.42028   -1.18453   -0.36912
        -0.20020   -0.37110   -0.95779
    site 3:
        -1.00086    0.43063   -0.26435
         0.37445   -1.29792    0.27548
        -0.27762    0.31393   -0.82311
    site 4:
        -0.85826    0.05603    0.23156
         0.05502   -0.83412    0.04671
         0.23993    0.04025   -1.12955
    site 5:
        -0.97897   -0.03718    0.49946
        -0.04752   -0.63385   -0.04714
         0.48481   -0.08722   -1.54664
    site 6:
        -0.84727   -0.22216   -0.07459
        -0.24197   -1.07350   -0.19983
        -0.06986   -0.18373   -0.90056
    site 7:
        -0.84727    0.22216   -0.07459
         0.24197   -1.07350    0.19983
        -0.06986    0.18373   -0.90056
    site 8:
        -1.00086   -0.43063   -0.26435
        -0.37445   -1.29792   -0.27548
        -0.27762   -0.31393   -0.82311
    site 9:
        -0.85826   -0.05603    0.23156
        -0.05502   -0.83412   -0.04671
         0.23993   -0.04025   -1.12955
    site 10:
        -0.84240    0.16030   -0.17525
         0.18433   -1.15071    0.15129
        -0.16595    0.14973   -0.83632
    site 11:
        -0.99097    0.46389   -0.20643
         0.42028   -1.18453    0.36912
        -0.20020    0.37110   -0.95779
    site 12:
        -0.97897    0.03718    0.49946
         0.04752   -0.63385    0.04714
         0.48481    0.08722   -1.54664
    site 13:
        -0.84240   -0.16030   -0.17525
        -0.18433   -1.15071   -0.15129
        -0.16595   -0.14973   -0.83632
    site 14:
         1.20920   -0.00000   -0.02969
        -0.00000    1.16696   -0.00000
         0.01949   -0.00000    1.05324
    site 15:
         1.23326    0.00000    0.02945
        -0.00000    1.03851   -0.00000
        -0.02204   -0.00000    1.14383
    site 16:
         3.11364   -0.00000    0.02257
        -0.00000    3.72267    0.00000
        -0.00468    0.00000    3.47962
    site 17:
         3.96163   -0.00000   -0.04512
        -0.00000    4.05664    0.00000
        -0.01579    0.00000    4.35367
  Z* charge neutrality: 2.997e-5 e pre-enforcement
```

Its mean ε∞ is 1.9624, and its Born charges differ from the first run's by at most 0.088 e.

The mean of ε∞ is 2.01 ± 0.01. None of the tests changes it in these digits. With the field's response in HSE06 instead it is 1.96, which the error bar leaves out.

The mean static permittivity is 5.21 ± 0.02. Worked out again, it changes by 0.013 with every frequency raised by 0.15%, as the tests moved the first frozen mode, with its noise added in quadrature. With the field's response in HSE06 instead it is 5.19, which the error bar leaves out.

The error bars are numerical, and rounded up. They leave out the functional's own error, which is usually the larger, and all effects of temperature.

```
Our DFT code, r²SCAN, ε∞ and the Born charges: 18 atoms (P2 at rest), 4×4×2 k-points, 500 eV, 39 s on 16 CPU threads (Intel(R) Xeon(R) Processor @ 2.30GHz)
Our DFT code, HSE06, ε∞ and the Born charges: 18 atoms (P2 at rest), 3×3×2 k-points, 500 eV, 136 s on 16 CPU threads (Intel(R) Xeon(R) Processor)
Our DFT code, r²SCAN, ε∞ and the Born charges on the finer mesh: 18 atoms (P2 at rest), 6×5×3 k-points, 500 eV, 85 s on 16 CPU threads (Intel(R) Xeon(R) Processor @ 2.30GHz)
```

### Limits

The static value is harmonic, at 0 K and fixed cell shape, and leaves out any conduction by ions or electrons.

## Piezoelectricity, polarisation and second harmonics: polymorph F3 of Na2Li2TiSiF12

Polymorph F3 of Na2Li2TiSiF12 has several orderings, and each that is calculated stands for those nearest to it. At 300 K, ordering S20 (P2) stands for 72% of the polymorph. Orderings that stand for the other 28% weren't taken further.

### Strained cells

The point group 2 has no inversion centre, so a strain can polarise the crystal. The relaxed cell was strained in each of the six ways, in both senses, with the atoms held at their fractional places. Each cell gave its polarisation as a Berry phase, its stress and its forces, in r²SCAN+rVV10 in our DFT code, on a mesh of 6×6×3 k-points. Shears are engineering strains, and a positive stress is a tension. The phases are along the cell's three vectors, in cycles, and only their changes mean anything. For each cell our DFT code printed the axis, the mesh, and the electronic, ionic and total phases, and returned the stress in GPa, as xx, yy, zz, yz, xz and xy, and the forces in eV/Å:

```
strain xx +1%
b1 6×6×3 -0.00000000 51.00000000 51.00000000
b2 6×6×3 1.00000000 50.00000000 51.00000000
b3 6×6×3 0.65708571 63.34427804 64.00136375
stress 1.6117 0.7654 0.7551 0.0000 -0.0001 0.0000
Li1 0.00000 0.00023 0.00000
Li2 0.00000 -0.00037 0.00000
F1 0.11886 0.07852 0.03987
F2 0.11784 -0.07186 0.04591
F3 0.15546 -0.00653 -0.07419
F4 -0.11576 -0.00581 0.08354
F5 0.15057 0.06595 0.02968
F6 -0.15057 0.06595 -0.02968
F7 -0.11784 -0.07186 -0.04591
F8 -0.15546 -0.00653 0.07419
F9 0.15193 -0.05911 0.04343
F10 -0.11886 0.07852 -0.03987
F11 0.11576 -0.00581 -0.08354
F12 -0.15193 -0.05911 -0.04343
Na1 0.00000 -0.00022 0.00000
Na2 0.00000 -0.00009 0.00000
Si1 0.00000 -0.00079 0.00000
Ti1 0.00000 -0.00104 0.00000

strain xx -1%
b1 6×6×3 0.00000000 51.00000000 51.00000000
b2 6×6×3 -1.00000000 50.00000000 49.00000000
b3 6×6×3 0.65706054 63.34427804 64.00133858
stress -1.6554 -0.8058 -0.8043 0.0000 0.0037 0.0000
Li1 0.00000 -0.00207 0.00000
Li2 0.00000 0.00292 0.00000
F1 -0.12065 -0.08003 -0.04063
F2 -0.12025 0.07608 -0.04753
F3 -0.16052 0.00793 0.07808
F4 0.11732 0.00534 -0.08786
F5 -0.15554 -0.06991 -0.03094
F6 0.15554 -0.06991 0.03094
F7 0.12025 0.07608 0.04753
F8 0.16052 0.00793 -0.07808
F9 -0.15659 0.06166 -0.04648
F10 0.12065 -0.08003 0.04063
F11 -0.11732 0.00534 0.08786
F12 0.15659 0.06166 0.04648
Na1 0.00000 -0.00090 0.00000
Na2 0.00000 -0.00090 0.00000
Si1 0.00000 0.00205 0.00000
Ti1 0.00000 -0.00322 0.00000

strain yy +1%
b1 6×6×3 -0.00000000 51.00000000 51.00000000
b2 6×6×3 1.00000000 50.00000000 51.00000000
b3 6×6×3 0.65741080 63.34427804 64.00168884
stress 0.7606 1.8956 0.6256 0.0000 0.1354 0.0000
Li1 0.00000 -0.03791 0.00000
Li2 0.00000 -0.04014 0.00000
F1 0.08131 0.12982 0.06376
F2 0.08993 -0.15075 0.04743
F3 0.03873 0.00254 -0.04366
F4 -0.02757 0.00353 0.03303
F5 0.06062 0.16906 0.04572
F6 -0.06062 0.16906 -0.04572
F7 -0.08993 -0.15075 -0.04743
F8 -0.03873 0.00254 0.04366
F9 0.06552 -0.17544 0.04134
F10 -0.08131 0.12982 -0.06376
F11 0.02757 0.00353 -0.03303
F12 -0.06552 -0.17544 -0.04134
Na1 0.00000 0.01246 0.00000
Na2 0.00000 0.01311 0.00000
Si1 0.00000 0.03596 0.00000
Ti1 0.00000 0.05905 0.00000

strain yy -1%
b1 6×6×3 -0.00000000 51.00000000 51.00000000
b2 6×6×3 -1.00000000 50.00000000 49.00000000
b3 6×6×3 0.65672405 63.34427804 64.00100208
stress -0.8109 -1.9970 -0.6546 0.0000 -0.1553 0.0000
Li1 0.00000 0.03876 0.00000
Li2 0.00000 0.04601 0.00000
F1 -0.08503 -0.13341 -0.06792
F2 -0.09682 0.15913 -0.05055
F3 -0.03939 -0.00093 0.04264
F4 0.02697 -0.00408 -0.03322
F5 -0.06464 -0.17885 -0.04925
F6 0.06464 -0.17885 0.04925
F7 0.09682 0.15913 0.05055
F8 0.03939 -0.00093 -0.04264
F9 -0.07110 0.18408 -0.04556
F10 0.08503 -0.13341 0.06792
F11 -0.02697 -0.00408 0.03322
F12 0.07110 0.18408 0.04556
Na1 0.00000 -0.01474 0.00000
Na2 0.00000 -0.01399 0.00000
Si1 0.00000 -0.03825 0.00000
Ti1 0.00000 -0.06964 0.00000

strain zz +1%
b1 6×6×3 -0.00000000 51.00000000 51.00000000
b2 6×6×3 -1.00000000 50.00000000 49.00000000
b3 6×6×3 0.65671642 63.34427804 64.00099446
stress 0.7550 0.6280 1.8874 0.0000 -0.1327 0.0000
Li1 0.00000 0.03501 0.00000
Li2 0.00000 0.04228 0.00000
F1 0.05145 0.05612 0.05840
F2 0.03865 -0.04666 0.04057
F3 0.06993 0.00520 -0.20385
F4 -0.10348 0.01385 0.19344
F5 0.04858 0.04877 0.09390
F6 -0.04858 0.04877 -0.09390
F7 -0.03865 -0.04666 -0.04057
F8 -0.06993 0.00520 0.20385
F9 0.04746 -0.05132 0.08679
F10 -0.05145 0.05612 -0.05840
F11 0.10348 0.01385 -0.19344
F12 -0.04746 -0.05132 -0.08679
Na1 0.00000 -0.01026 0.00000
Na2 0.00000 -0.01554 0.00000
Si1 0.00000 -0.03238 0.00000
Ti1 0.00000 -0.07100 0.00000

strain zz -1%
b1 6×6×3 -0.00000000 51.00000000 51.00000000
b2 6×6×3 1.00000000 50.00000000 51.00000000
b3 6×6×3 0.65743342 63.34427804 64.00171146
stress -0.8048 -0.6523 -1.9934 0.0000 0.1713 0.0000
Li1 0.00000 -0.03922 0.00000
Li2 0.00000 -0.04176 0.00000
F1 -0.05250 -0.05579 -0.05673
F2 -0.03768 0.04889 -0.03870
F3 -0.07812 -0.00443 0.21787
F4 0.11293 -0.01580 -0.20791
F5 -0.05079 -0.05108 -0.09449
F6 0.05079 -0.05108 0.09449
F7 0.03768 0.04889 0.03870
F8 0.07812 -0.00443 -0.21787
F9 -0.04756 0.05255 -0.08873
F10 0.05250 -0.05579 0.05673
F11 -0.11293 -0.01580 0.20791
F12 0.04756 0.05255 0.08873
Na1 0.00000 0.00942 0.00000
Na2 0.00000 0.01549 0.00000
Si1 0.00000 0.03584 0.00000
Ti1 0.00000 0.07158 0.00000

strain yz +2%
b1 6×6×3 -0.00000954 51.00000000 50.99999046
b2 6×6×3 0.99861370 50.00000000 50.99861370
b3 6×6×3 0.65708020 63.34427804 64.00135824
stress -0.0214 -0.0201 -0.0340 1.2916 -0.0099 0.2913
Li1 0.00229 -0.00193 0.07268
Li2 -0.00368 0.00067 0.08520
F1 0.07095 0.10622 0.10468
F2 -0.06312 0.10776 -0.07747
F3 -0.00735 -0.11039 0.01104
F4 -0.00922 0.04883 0.00741
F5 0.03093 0.10063 0.11916
F6 0.03736 -0.10739 0.12666
F7 -0.05720 -0.10069 -0.07389
F8 -0.00762 0.11094 0.00644
F9 -0.03330 0.10698 -0.12516
F10 0.07712 -0.11066 0.10940
F11 -0.00737 -0.05064 0.00829
F12 -0.02656 -0.10113 -0.11583
Na1 0.00362 -0.00076 -0.02472
Na2 -0.00458 -0.00036 -0.02629
Si1 0.00372 0.00158 -0.07331
Ti1 -0.00597 0.00036 -0.13430

strain yz -2%
b1 6×6×3 0.00000954 51.00000000 51.00000954
b2 6×6×3 -0.99861369 50.00000000 49.00138631
b3 6×6×3 0.65708020 63.34427804 64.00135824
stress -0.0214 -0.0201 -0.0340 -1.2916 -0.0099 -0.2913
Li1 -0.00229 -0.00193 -0.07268
Li2 0.00368 0.00067 -0.08520
F1 -0.07712 -0.11066 -0.10940
F2 0.05720 -0.10069 0.07389
F3 0.00762 0.11094 -0.00644
F4 0.00737 -0.05064 -0.00829
F5 -0.03736 -0.10739 -0.12666
F6 -0.03093 0.10063 -0.11916
F7 0.06312 0.10776 0.07747
F8 0.00735 -0.11039 -0.01104
F9 0.02656 -0.10113 0.11583
F10 -0.07095 0.10622 -0.10468
F11 0.00922 0.04883 -0.00741
F12 0.03330 0.10698 0.12516
Na1 -0.00362 -0.00076 0.02472
Na2 0.00458 -0.00036 0.02629
Si1 -0.00372 0.00158 0.07331
Ti1 0.00597 0.00036 0.13430

strain xz +2%
b1 6×6×3 0.00000000 51.00000000 51.00000000
b2 6×6×3 1.00000000 50.00000000 51.00000000
b3 6×6×3 0.65604722 63.34427804 64.00032526
stress -0.0557 0.2698 -0.3678 0.0000 1.6592 0.0000
Li1 0.00000 -0.02325 0.00000
Li2 0.00000 -0.03146 0.00000
F1 0.05891 0.06835 0.09417
F2 0.09578 -0.07002 0.06716
F3 -0.18490 -0.01673 0.18308
F4 0.16749 -0.01977 -0.22558
F5 0.06758 0.03099 0.11759
F6 -0.06758 0.03099 -0.11759
F7 -0.09578 -0.07002 -0.06716
F8 0.18490 -0.01673 -0.18308
F9 0.09923 -0.03893 0.11074
F10 -0.05891 0.06835 -0.09417
F11 -0.16749 -0.01977 0.22558
F12 -0.09923 -0.03893 -0.11074
Na1 0.00000 0.01753 0.00000
Na2 0.00000 0.01074 0.00000
Si1 0.00000 0.05510 0.00000
Ti1 0.00000 0.06359 0.00000

strain xz -2%
b1 6×6×3 0.00000000 51.00000000 51.00000000
b2 6×6×3 1.00000000 50.00000000 51.00000000
b3 6×6×3 0.65811811 63.34427804 64.00239615
stress -0.0484 -0.3108 0.2406 0.0000 -1.6288 0.0000
Li1 0.00000 0.02098 0.00000
Li2 0.00000 0.03385 0.00000
F1 -0.06589 -0.07109 -0.09607
F2 -0.09929 0.07539 -0.06480
F3 0.16719 0.01620 -0.16583
F4 -0.15037 0.01597 0.20320
F5 -0.07902 -0.03511 -0.12155
F6 0.07902 -0.03511 0.12155
F7 0.09929 0.07539 0.06480
F8 -0.16719 0.01620 0.16583
F9 -0.10712 0.04185 -0.11319
F10 0.06589 -0.07109 0.09607
F11 0.15037 0.01597 -0.20320
F12 0.10712 0.04185 0.11319
Na1 0.00000 -0.01604 0.00000
Na2 0.00000 -0.00862 0.00000
Si1 0.00000 -0.05318 0.00000
Ti1 0.00000 -0.06338 0.00000

strain xy +2%
b1 6×6×3 0.00001078 51.00000000 51.00001078
b2 6×6×3 -0.99818516 50.00000000 49.00181484
b3 6×6×3 0.65706256 63.34427804 64.00134060
stress -0.0522 -0.0596 -0.0253 0.2917 -0.0117 1.6548
Li1 0.00662 -0.00064 0.02991
Li2 -0.00794 0.00140 0.02181
F1 0.14851 0.15700 0.08597
F2 -0.13772 0.18890 -0.05784
F3 -0.01785 0.09398 -0.00428
F4 -0.02333 -0.04361 0.00115
F5 0.14955 0.14193 0.04044
F6 0.16288 -0.15212 0.04732
F7 -0.12224 -0.17197 -0.05137
F8 -0.01096 -0.09414 -0.00368
F9 -0.15111 0.16900 -0.03071
F10 0.16002 -0.16639 0.09589
F11 -0.02447 0.04169 0.00131
F12 -0.13416 -0.15716 -0.02408
Na1 0.00106 -0.00224 -0.00933
Na2 0.00037 -0.00174 -0.01910
Si1 -0.00058 0.00034 -0.04201
Ti1 0.00136 -0.00422 -0.08140

strain xy -2%
b1 6×6×3 -0.00001077 51.00000000 50.99998923
b2 6×6×3 0.99818516 50.00000000 50.99818516
b3 6×6×3 0.65706256 63.34427804 64.00134060
stress -0.0522 -0.0596 -0.0253 -0.2917 -0.0117 -1.6548
Li1 -0.00662 -0.00064 -0.02991
Li2 0.00794 0.00140 -0.02181
F1 -0.16002 -0.16639 -0.09589
F2 0.12224 -0.17197 0.05137
F3 0.01096 -0.09414 0.00368
F4 0.02447 0.04169 -0.00131
F5 -0.16288 -0.15212 -0.04732
F6 -0.14955 0.14193 -0.04044
F7 0.13772 0.18890 0.05784
F8 0.01785 0.09398 0.00428
F9 0.13416 -0.15716 0.02408
F10 -0.14851 0.15700 -0.08597
F11 0.02333 -0.04361 -0.00115
F12 0.15111 0.16900 0.03071
Na1 -0.00106 -0.00224 0.00933
Na2 -0.00037 -0.00174 0.01910
Si1 0.00058 0.00034 0.04201
Ti1 -0.00136 -0.00422 0.08140
```

A change of one cycle is a polarisation of one electron's charge times that vector over the volume. For the strain xy the phases change by 0.00002, 0.00363, 0.00000 over 4%. Multiplying by the unstrained vectors, dividing by 205.29 Å³ and by the strain, and taking 1 e/Å² as 16.022 C/m² gives 0.000, 0.000, -0.035 C/m² along x, y and z. Here and below a 3×6 matrix has the polarisation along x, y and z as rows and the strains xx, yy, zz, yz, xz and xy as columns. With the atoms held, and averaged over the symmetry, the piezoelectric tensor e in C/m² is:

```
 0.000   0.000   0.000   0.000   0.000   0.000
-0.001  -0.023   0.024   0.000   0.035   0.000
 0.000   0.000   0.000   0.027   0.000  -0.035
```

Real atoms don't stay put. The strain's forces on them, Λ, shift them by Φ⁻¹Λ, where Φ is the force constants, and the Born charges turn those shifts into a polarisation. The shifts, in Å for a strain of 1, are the following for one atom of each site, along x, y and z:

| Site | xx | yy | zz | yz | xz | xy |
| --- | --- | --- | --- | --- | --- | --- |
| Li1 | 0.00 0.01 0.00 | 0.00 -0.66 0.00 | 0.00 0.63 0.00 | -0.17 0.00 0.57 | 0.00 0.06 0.00 | 0.08 0.00 0.02 |
| Li2 | 0.00 -0.01 0.00 | 0.00 -0.77 0.00 | 0.00 0.72 0.00 | 0.16 0.00 0.79 | 0.00 -0.02 0.00 | -0.11 0.00 -0.08 |
| F1 | 0.82 0.00 0.18 | 0.26 0.71 0.24 | 0.15 0.03 0.32 | 0.42 0.03 0.61 | 0.18 0.13 0.75 | 0.27 0.59 0.24 |
| F2 | 0.78 -0.13 -0.09 | 0.36 -0.88 -0.19 | 0.09 -0.13 0.22 | -0.20 0.16 -0.32 | 0.16 -0.06 0.43 | -0.34 0.87 0.09 |
| F3 | 0.83 0.11 -0.02 | 0.13 0.01 0.11 | 0.09 0.03 -1.05 | -0.15 -0.42 -0.16 | -0.28 -0.13 0.75 | 0.07 0.68 -0.03 |
| F4 | -0.83 0.15 0.04 | 0.01 0.08 0.03 | -0.26 0.12 1.09 | 0.04 0.41 0.03 | 0.32 -0.16 -0.76 | -0.02 -0.51 -0.06 |
| F5 | 0.83 -0.08 0.10 | -0.06 1.01 0.13 | 0.10 -0.07 0.54 | -0.25 0.52 0.23 | 0.17 0.00 0.71 | 0.22 0.67 0.09 |
| F9 | 0.84 -0.08 -0.09 | 0.06 -0.85 0.12 | -0.01 -0.06 0.56 | 0.14 0.55 -0.48 | 0.10 -0.08 0.64 | -0.22 0.75 0.00 |
| Na1 | 0.00 0.02 0.00 | 0.00 0.53 0.00 | 0.00 -0.44 0.00 | 0.03 0.00 -0.43 | 0.00 0.30 0.00 | -0.04 0.00 -0.08 |
| Na2 | 0.00 0.02 0.00 | 0.00 0.57 0.00 | 0.00 -0.57 0.00 | -0.02 0.00 -0.59 | 0.00 0.07 0.00 | 0.11 0.00 -0.33 |
| Si1 | 0.00 -0.02 0.00 | 0.00 0.09 0.00 | 0.00 -0.08 0.00 | -0.08 0.00 -0.17 | 0.00 0.03 0.00 | 0.02 0.00 -0.06 |
| Ti1 | 0.00 0.03 0.00 | 0.00 0.08 0.00 | 0.00 -0.09 0.00 | 0.08 0.00 -0.02 | 0.00 0.15 0.00 | -0.02 0.00 -0.13 |

They add this to e, in C/m²:

```
 0.000   0.000   0.000   0.000   0.000   0.010
 0.008   0.020  -0.019   0.000   0.094   0.000
 0.000   0.000   0.000  -0.023   0.000  -0.112
```

So the whole tensor is:

```
 0.000   0.000   0.000   0.000   0.000   0.010
 0.007  -0.004   0.005   0.000   0.129   0.000
 0.000   0.000   0.000   0.004   0.000  -0.147
```

Its largest entry has a size of 0.15 ± 0.01 C/m². None of the tests changes it in these digits. With the field's response in HSE06 instead it is 0.15 C/m², which the error bar leaves out.

The same shifts lower the elastic constants by ΛᵀΦ⁻¹Λ/V, from a mean of 184.0 GPa for C₁₁, C₂₂ and C₃₃ with the atoms held to 78.5. At zero field, in GPa, they are:

```
55.6  25.7  25.9   0.0  -0.4   0.0
25.7  89.6  35.1   0.0  -8.6   0.0
25.9  35.1  90.2   0.0   8.2   0.0
 0.0   0.0   0.0  27.4   0.0  -8.7
-0.4  -8.6   8.2   0.0  25.3   0.0
 0.0   0.0   0.0  -8.7   0.0  24.9
```

The response to a stress is d = e C⁻¹, in pC/N:

```
 0.00   0.00   0.00   0.15   0.00   0.45
 0.19   0.77  -0.81   0.00   5.64   0.00
 0.00   0.00   0.00  -1.94   0.00  -6.59
```

Over all directions, the largest longitudinal coefficient, the charge on two faces for a force across them, is 1.0 ± 0.1 pC/N, along (-0.11, -0.51, -0.86). Worked out again, it changes by 0.03 with every frequency raised by 0.15%, as the tests moved the first frozen mode, with its noise added in quadrature. With the field's response in HSE06 instead it is 1.0 pC/N, which the error bar leaves out. The strained cells' mesh, cutoff and step weren't tested, and aren't in these error bars. In Kelvin's form, which doubles the shear constants, the lowest eigenvalue of the elastic constants is 34.7 GPa.

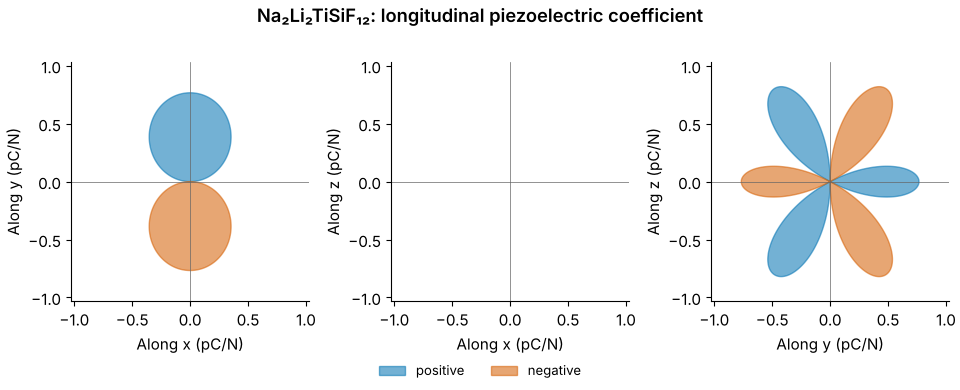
The longitudinal piezoelectric coefficient of ordering S20 (P2) in the three Cartesian planes. The distance from the centre is its size along that direction, and the colour its sign. A plane that looks empty has almost none.

### Polarisation

The point group 2 is polar. A polarisation has a meaning only against a non-polar reference, and the nearest centrosymmetric arrangement that was found in this cell needs an atom to move by 1.27 Å, so none is given.

### Second harmonics

Third-order perturbation theory in r²SCAN gives the electrons' static second-order susceptibility, half of which is the second-harmonic tensor. In pm/V, with the harmonic's polarisation as rows and the pump's pairs xx, yy, zz, yz, xz and xy as columns, it returned the susceptibility:

```
 0.0000   0.0000   0.0000  -0.0112   0.0000   0.0293
 0.0293   0.3140  -0.3713   0.0000  -0.0112   0.0000
 0.0000   0.0000   0.0000  -0.3713   0.0000  -0.0112
```

Halved and averaged over the symmetry, that is:

```
 0.000   0.000   0.000  -0.006   0.000   0.015
 0.015   0.157  -0.186   0.000  -0.006   0.000
 0.000   0.000   0.000  -0.186   0.000  -0.006
```

The largest static second-harmonic coefficient is d₂₃ = -0.186 ± 0.005 pm/V, and the root mean square for a powder is 0.124. That error bar is the program's own bound. These are the limits at long wavelength. The indices' dispersion, which decides whether the phases can be matched, isn't included.

These values belong to single orderings and aren't averaged. A disordered crystal that holds each ordering and its inverse equally has no net piezoelectricity, polarisation or second harmonic.

The error bars are numerical, and rounded up. They leave out the functional's own error, which is usually the larger, and all effects of temperature.

```
Our DFT code, r²SCAN+rVV10, the stress and forces of a strained cell: 18 atoms (P2 at rest), 6×6×3 k-points, 500 eV, 49 s (median of 2 runs) on 16 CPU threads (Intel(R) Xeon(R) Processor)
Our DFT code, r²SCAN+rVV10, the stress and forces of a strained cell: 18 atoms (P2 at rest), 6×6×3 k-points, 500 eV, 37 s (median of 10 runs) on 16 CPU threads (Intel(R) Xeon(R) Processor @ 2.30GHz)
```

### Limits

All values are at 0 K, for a single domain.

## Infrared spectrum and reflectivity: polymorph F3 of Na2Li2TiSiF12

Polymorph F3 of Na2Li2TiSiF12 has several orderings, and each that is calculated stands for those nearest to it. At 300 K, ordering S20 (P2) stands for 72% of the polymorph. Orderings that stand for the other 28% weren't taken further.

### The lines

A vibration absorbs infrared light if it moves charge. Its dipole p is the sum over the atoms of the Born charge times the mass-weighted eigenvector over the root of the mass. The modes are from r²SCAN+rVV10 and the Born charges from r²SCAN, both in our DFT code. A line's strength, averaged over directions, is 974.88 |p|² in km/mol of cells, with p in e/√amu. For the strongest, at 717 cm⁻¹ (B), that is 974.88 × 0.66491 = 648.2 km/mol, and the cell holds one formula unit.

| cm⁻¹ | µm | Symmetry | Strength (km/mol per formula unit) | Share of all (%) | Share along x, y, z (%) | Kinetic energy and motion |
| --- | --- | --- | --- | --- | --- | --- |
| 61.2 | 163.4 | B (⊥ b) | 0.0733 | 0.0 | 26 0 74 | F 77% |
| 91.1 | 109.8 | B (⊥ b) | 0.289 | 0.0 | 35 0 65 | F 82% |
| 102.3 | 97.8 | B (⊥ b) | 0.500 | 0.0 | 15 0 85 | F 63%, Na 15% |
| 124.7 | 80.2 | B (⊥ b) | 63.6 | 1.1 | 100 0 0 | F 77%, Na 21% |
| 129.3 | 77.4 | A (∥ b) | 15.9 | 0.3 | 0 100 0 | F 92% |
| 135.0 | 74.1 | B (⊥ b) | 21.5 | 0.4 | 0 0 100 | F 90% |
| 140.4 | 71.2 | A (∥ b) | 4.31 | 0.1 | 0 100 0 | F 88% |
| 141.5 | 70.7 | B (⊥ b) | 1.79 | 0.0 | 47 0 53 | F 77% |
| 154.2 | 64.8 | A (∥ b) | 7.02 | 0.1 | 0 100 0 | F 58%, Na 24% |
| 172.1 | 58.1 | B (⊥ b) | 67.2 | 1.2 | 0 0 100 | F 76%, Na 19% |
| 174.9 | 57.2 | A (∥ b) | 5.60 | 0.1 | 0 100 0 | F 61%, Na 34% |
| 185.3 | 54.0 | B (⊥ b) | 27.6 | 0.5 | 22 0 78 | Na 80% |
| 186.6 | 53.6 | A (∥ b) | 109 | 1.9 | 0 100 0 | F 58%, Na 41% |
| 198.2 | 50.5 | B (⊥ b) | 43.7 | 0.8 | 6 0 94 | Na 57%, F 39% |
| 210.2 | 47.6 | B (⊥ b) | 38.4 | 0.7 | 100 0 0 | Li 33%, F 30%, Na 19% |
| 222.7 | 44.9 | A (∥ b) | 31.2 | 0.6 | 0 100 0 | F 66%, Na 32% |
| 227.3 | 44.0 | A (∥ b) | 0.0004 | 0.0 | 0 100 0 | F 64%, Na 35% |
| 230.3 | 43.4 | B (⊥ b) | 14.2 | 0.3 | 36 0 64 | Na 51%, F 37% |
| 249.1 | 40.1 | B (⊥ b) | 110 | 1.9 | 92 0 8 | Na 46%, F 41% |
| 260.7 | 38.4 | B (⊥ b) | 53.2 | 0.9 | 29 0 71 | F 47%, Li 27%, Na 21% |
| 267.8 | 37.3 | A (∥ b) | 31.5 | 0.6 | 0 100 0 | F 86% |
| 271.4 | 36.8 | B (⊥ b) | 30.9 | 0.5 | 32 0 68 | F 75% |
| 285.0 | 35.1 | A (∥ b) | 8.62 | 0.2 | 0 100 0 | F 97% |
| 294.6 | 33.9 | A (∥ b) | 3.07 | 0.1 | 0 100 0 | F 97% |
| 299.4 | 33.4 | B (⊥ b) | 17.3 | 0.3 | 95 0 5 | F 54%, Li 42% |
| 310.3 | 32.2 | B (⊥ b) | 30.5 | 0.5 | 76 0 24 | F 56%, Li 37% |
| 329.7 | 30.3 | A (∥ b) | 15.0 | 0.3 | 0 100 0 | F 93% |
| 338.9 | 29.5 | B (⊥ b) | 98.9 | 1.8 | 6 0 94 | F 77% |
| 356.9 | 28.0 | A (∥ b) | 116 | 2.1 | 0 100 0 | F 86% |
| 370.5 | 27.0 | B (⊥ b) | 141 | 2.5 | 0 0 100 | Li 52%, F 44% |
| 388.8 | 25.7 | A (∥ b) | 228 | 4.0 | 0 100 0 | F 63%, Li 35% |
| 402.2 | 24.9 | A (∥ b) | 355 | 6.3 | 0 100 0 | Li 61%, F 39% |
| 402.6 | 24.8 | B (⊥ b) | 495 | 8.8 | 0 0 100 | Li 79%, F 20% |
| 415.6 | 24.1 | B (⊥ b) | 12.4 | 0.2 | 1 0 99 | F 74%, Li 25% |
| 420.1 | 23.8 | A (∥ b) | 23.4 | 0.4 | 0 100 0 | F 93% |
| 451.1 | 22.2 | A (∥ b) | 1.36 | 0.0 | 0 100 0 | F 61%, Li 38% |
| 465.0 | 21.5 | B (⊥ b) | 29.8 | 0.5 | 99 0 1 | F 79%, Si 16% |
| 486.8 | 20.5 | B (⊥ b) | 40.7 | 0.7 | 26 0 74 | F 86% |
| 489.7 | 20.4 | A (∥ b) | 5.30 | 0.1 | 0 100 0 | F 86% |
| 490.0 | 20.4 | B (⊥ b) | 97.6 | 1.7 | 0 0 100 | F 92% |
| 493.7 | 20.3 | A (∥ b) | 161 | 2.9 | 0 100 0 | F 88% |
| 512.7 | 19.5 | B (⊥ b) | 48.3 | 0.9 | 5 0 95 | F 85% |
| 523.4 | 19.1 | A (∥ b) | 7.61 | 0.1 | 0 100 0 | F 75%, Li 22% |
| 574.4 | 17.4 | B (⊥ b) | 549 | 9.7 | 92 0 8 | F 56%, Ti 39% |
| 590.1 | 16.9 | B (⊥ b) | 505 | 8.9 | 9 0 91 | F 51%, Ti 39% |
| 613.3 | 16.3 | A (∥ b) | 46.1 | 0.8 | 0 100 0 | F 95% |
| 622.6 | 16.1 | A (∥ b) | 642 | 11.4 | 0 100 0 | F 57%, Ti 34% |
| 659.8 | 15.2 | A (∥ b) | 1.64 | 0.0 | 0 100 0 | F 99%; stretches Si–F |
| 717.3 | 13.9 | B (⊥ b) | 648 | 11.5 | 93 0 7 | Si 58%, F 39%; stretches Si–F |
| 737.3 | 13.6 | B (⊥ b) | 409 | 7.2 | 13 0 87 | Si 60%, F 36%; stretches Si–F |
| 786.8 | 12.7 | A (∥ b) | 233 | 4.1 | 0 100 0 | Si 56%, F 36%; stretches Si–F |

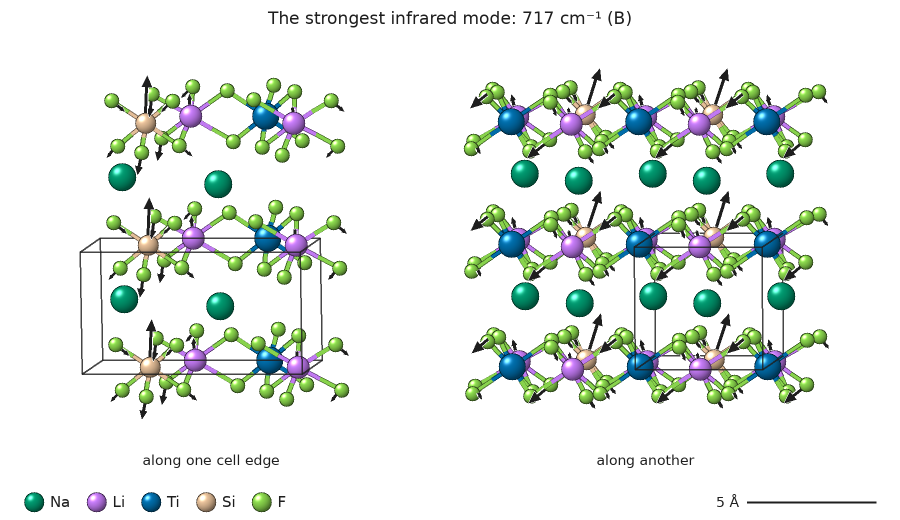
The strongest infrared mode of ordering S20 (P2), at 717 cm⁻¹ (B). Its kinetic energy and motion: Si 58%, F 39%; stretches Si–F. The arrows give the atoms' displacements, much enlarged and seen along two edges of the cell. Those under 15% of the largest are left out.

### The spectrum

A line's oscillator tensor is S(αβ) = 4π(e²/4πε₀) p(α) p(β)/V, with e²/4πε₀ = 14.400 eV Å and V = 205.29 Å³, times 521.47² to put it in cm⁻². With ε∞, from the permittivity's run, in the last row:

| cm⁻¹ | S xx | yy | zz | yz | xz | xy |
| --- | --- | --- | --- | --- | --- | --- |
| 61.2 | 5 | 0 | 13 | 0 | 8 | 0 |
| 91.1 | 25 | 0 | 46 | 0 | 34 | 0 |
| 102.3 | 18 | 0 | 105 | 0 | -43 | 0 |
| 124.7 | 15620 | 0 | 7 | 0 | 329 | 0 |
| 129.3 | 0 | 3903 | 0 | 0 | 0 | 0 |
| 135.0 | 9 | 0 | 5270 | 0 | 217 | 0 |
| 140.4 | 0 | 1059 | 0 | 0 | 0 | 0 |
| 141.5 | 206 | 0 | 234 | 0 | 220 | 0 |
| 154.2 | 0 | 1726 | 0 | 0 | 0 | 0 |
| 172.1 | 43 | 0 | 16474 | 0 | 837 | 0 |
| 174.9 | 0 | 1377 | 0 | 0 | 0 | 0 |
| 185.3 | 1495 | 0 | 5298 | 0 | -2815 | 0 |
| 186.6 | 0 | 26813 | 0 | 0 | 0 | 0 |
| 198.2 | 694 | 0 | 10060 | 0 | 2643 | 0 |
| 210.2 | 9431 | 0 | 2 | 0 | 146 | 0 |
| 222.7 | 0 | 7669 | 0 | 0 | 0 | 0 |
| 227.3 | 0 | 0 | 0 | 0 | 0 | 0 |
| 230.3 | 1276 | 0 | 2227 | 0 | -1686 | 0 |
| 249.1 | 24711 | 0 | 2243 | 0 | -7446 | 0 |
| 260.7 | 3788 | 0 | 9286 | 0 | 5931 | 0 |
| 267.8 | 0 | 7757 | 0 | 0 | 0 | 0 |
| 271.4 | 2433 | 0 | 5171 | 0 | 3547 | 0 |
| 285.0 | 0 | 2120 | 0 | 0 | 0 | 0 |
| 294.6 | 0 | 755 | 0 | 0 | 0 | 0 |
| 299.4 | 4030 | 0 | 217 | 0 | -935 | 0 |
| 310.3 | 5658 | 0 | 1831 | 0 | 3219 | 0 |
| 329.7 | 0 | 3685 | 0 | 0 | 0 | 0 |
| 338.9 | 1570 | 0 | 22735 | 0 | -5974 | 0 |
| 356.9 | 0 | 28592 | 0 | 0 | 0 | 0 |
| 370.5 | 42 | 0 | 34509 | 0 | -1204 | 0 |
| 388.8 | 0 | 56019 | 0 | 0 | 0 | 0 |
| 402.2 | 0 | 87228 | 0 | 0 | 0 | 0 |
| 402.6 | 60 | 0 | 121714 | 0 | 2693 | 0 |
| 415.6 | 21 | 0 | 3027 | 0 | -255 | 0 |
| 420.1 | 0 | 5751 | 0 | 0 | 0 | 0 |
| 451.1 | 0 | 335 | 0 | 0 | 0 | 0 |
| 465.0 | 7298 | 0 | 39 | 0 | -534 | 0 |
| 486.8 | 2642 | 0 | 7362 | 0 | 4411 | 0 |
| 489.7 | 0 | 1302 | 0 | 0 | 0 | 0 |
| 490.0 | 0 | 0 | 24005 | 0 | 66 | 0 |
| 493.7 | 0 | 39702 | 0 | 0 | 0 | 0 |
| 512.7 | 651 | 0 | 11235 | 0 | 2703 | 0 |
| 523.4 | 0 | 1872 | 0 | 0 | 0 | 0 |
| 574.4 | 123868 | 0 | 11156 | 0 | -37174 | 0 |
| 590.1 | 11095 | 0 | 113179 | 0 | 35437 | 0 |
| 613.3 | 0 | 11332 | 0 | 0 | 0 | 0 |
| 622.6 | 0 | 157945 | 0 | 0 | 0 | 0 |
| 659.8 | 0 | 404 | 0 | 0 | 0 | 0 |
| 717.3 | 148744 | 0 | 10628 | 0 | -39759 | 0 |
| 737.3 | 13302 | 0 | 87272 | 0 | 34072 | 0 |
| 786.8 | 0 | 57190 | 0 | 0 | 0 | 0 |
| ε∞ | 1.967 | 2.028 | 2.043 | 0.000 | -0.003 | 0.000 |

Each line is a damped oscillator, which adds S/(ω₀² − ω² − iγω) to ε∞. A harmonic calculation gives no γ, so for drawing and tabulating the curves it is set to 3 cm⁻¹ plus 2% of ω₀, which is a setting and not a result. The peaks' heights rest on that, and their areas don't. With the complex index N = √ε, the reflectivity at normal incidence is |(N − 1)/(N + 1)|² and the absorption coefficient is 4πω Im N, with ω in cm⁻¹. Where a line is strong enough for its longitudinal frequency to lie well above it compared with the damping, the real part of the permittivity along its polarisation is negative over much of the range between the two, so light of that polarisation is strongly reflected there (a reststrahlen band), with a peak reflectivity that depends on the assumed damping. The permittivity has off-diagonal entries, which mix the polarisations, so these curves from its diagonal are approximate.

| cm⁻¹ | ε xx (real, imaginary) | ε yy (real, imaginary) | ε zz (real, imaginary) | Reflectivity along x, y, z (%) | Mean absorption (cm⁻¹) |
| --- | --- | --- | --- | --- | --- |
| 10 | 4.67, 0.01 | 5.41, 0.00 | 5.57, 0.00 | 13.5 15.9 16.4 | 0.130 |
| 20 | 4.70, 0.01 | 5.43, 0.01 | 5.59, 0.01 | 13.6 16.0 16.5 | 0.531 |
| 30 | 4.74, 0.02 | 5.46, 0.01 | 5.63, 0.01 | 13.7 16.1 16.6 | 1.24 |
| 40 | 4.81, 0.02 | 5.51, 0.02 | 5.68, 0.02 | 14.0 16.2 16.7 | 2.33 |
| 50 | 4.91, 0.03 | 5.57, 0.02 | 5.75, 0.03 | 14.3 16.4 16.9 | 3.99 |
| 60 | 5.04, 0.06 | 5.65, 0.03 | 5.85, 0.07 | 14.7 16.6 17.2 | 9.01 |
| 70 | 5.22, 0.07 | 5.75, 0.04 | 5.93, 0.05 | 15.3 16.9 17.5 | 9.84 |
| 80 | 5.50, 0.10 | 5.89, 0.06 | 6.09, 0.06 | 16.2 17.4 17.9 | 15.4 |
| 90 | 5.94, 0.21 | 6.08, 0.07 | 6.32, 0.17 | 17.5 17.9 18.6 | 34.5 |
| 100 | 6.67, 0.32 | 6.36, 0.11 | 6.58, 0.23 | 19.6 18.7 19.3 | 53.8 |
| 110 | 8.32, 0.80 | 6.81, 0.19 | 6.84, 0.19 | 23.7 19.9 20.0 | 97.8 |
| 120 | 14.25, 5.91 | 7.82, 0.57 | 7.63, 0.36 | 36.1 22.5 22.0 | 469 |
| 130 | -4.90, 4.84 | 5.41, 5.26 | 9.70, 1.87 | 59.6 25.3 27.0 | 2047 |
| 140 | 0.56, 0.96 | 5.82, 1.85 | 4.38, 2.11 | 7.2 18.5 15.4 | 818 |
| 150 | 2.05, 0.36 | 6.90, 1.07 | 6.74, 0.69 | 3.5 20.5 19.9 | 289 |
| 160 | 2.97, 0.24 | 6.56, 0.91 | 9.22, 1.26 | 7.1 19.5 25.7 | 304 |
| 170 | 3.69, 0.27 | 9.07, 1.38 | 13.10, 11.03 | 10.0 25.5 40.0 | 1223 |
| 180 | 4.53, 0.57 | 12.82, 4.88 | 2.95, 3.65 | 13.2 33.8 18.6 | 1311 |
| 190 | 4.20, 0.80 | -5.88, 10.73 | 3.10, 3.12 | 12.3 57.6 16.5 | 3191 |
| 200 | 5.35, 1.29 | 0.24, 1.48 | -0.36, 6.18 | 16.5 14.6 35.6 | 2413 |
| 210 | 4.36, 6.48 | 3.00, 0.89 | 1.79, 0.91 | 28.2 8.2 4.4 | 1670 |
| 220 | 2.77, 1.14 | 5.01, 3.38 | 3.50, 0.58 | 8.1 19.9 9.6 | 1116 |
| 230 | 4.54, 1.54 | 1.68, 1.19 | 4.15, 1.64 | 14.6 5.6 13.6 | 1143 |
| 240 | 6.96, 2.34 | 3.19, 0.45 | 4.66, 0.73 | 21.9 8.2 13.8 | 736 |
| 250 | 0.28, 12.16 | 4.17, 0.42 | 5.34, 1.91 | 45.0 11.9 17.4 | 3088 |
| 260 | -0.79, 3.41 | 5.38, 0.99 | 5.23, 4.80 | 31.8 16.3 24.0 | 2882 |
| 270 | 0.20, 1.80 | 2.99, 2.94 | 3.39, 2.98 | 16.8 15.6 16.2 | 2742 |
| 280 | 0.77, 0.65 | 3.98, 0.94 | 3.03, 0.84 | 3.1 11.8 8.2 | 959 |
| 290 | 1.94, 0.62 | 4.02, 0.83 | 4.22, 0.47 | 3.7 11.8 12.1 | 656 |
| 300 | 1.92, 1.96 | 4.56, 0.49 | 5.09, 0.56 | 10.1 13.3 15.1 | 1106 |
| 310 | 1.29, 2.32 | 5.37, 0.42 | 5.70, 1.11 | 13.1 15.8 17.3 | 1490 |
| 320 | 0.90, 0.55 | 6.29, 0.63 | 6.51, 0.85 | 1.9 18.6 19.3 | 763 |
| 330 | 1.59, 0.32 | 6.64, 1.73 | 8.48, 2.00 | 1.7 20.4 24.7 | 1104 |
| 340 | 1.63, 0.58 | 7.64, 1.24 | 4.99, 7.07 | 2.6 22.4 29.8 | 2567 |
| 350 | 1.79, 0.18 | 10.24, 3.39 | 5.17, 2.03 | 2.2 29.0 17.2 | 1503 |
| 360 | 2.05, 0.11 | 4.19, 6.59 | 8.41, 2.64 | 3.2 28.5 25.2 | 2765 |
| 370 | 2.23, 0.10 | 7.12, 2.69 | 7.23, 9.88 | 3.9 22.7 35.9 | 3272 |
| 380 | 2.38, 0.08 | 12.03, 5.29 | 4.86, 3.77 | 4.6 33.2 20.7 | 2506 |
| 390 | 2.52, 0.08 | 6.50, 16.32 | 10.45, 5.16 | 5.2 45.6 31.1 | 5151 |
| 400 | 2.66, 0.09 | 4.00, 19.81 | 11.91, 22.85 | 5.8 50.6 51.0 | 9223 |
| 410 | 2.78, 0.09 | -9.37, 7.75 | -11.06, 10.39 | 6.3 69.6 69.9 | 11900 |
| 420 | 2.92, 0.10 | -4.99, 3.44 | -6.04, 3.12 | 6.9 65.6 72.7 | 8642 |
| 430 | 3.09, 0.11 | -2.95, 1.41 | -3.00, 1.36 | 7.6 68.4 69.8 | 6430 |
| 440 | 3.29, 0.15 | -1.22, 0.82 | -1.24, 0.83 | 8.4 55.4 55.6 | 4369 |
| 450 | 3.57, 0.28 | -0.06, 0.67 | -0.02, 0.64 | 9.6 20.4 19.0 | 2359 |
| 460 | 3.90, 0.88 | 0.87, 0.60 | 1.00, 0.62 | 11.4 2.3 2.1 | 1590 |
| 470 | 2.84, 0.92 | 1.86, 0.73 | 2.06, 0.84 | 7.7 3.8 4.8 | 1615 |
| 480 | 3.25, 0.50 | 3.16, 1.43 | 3.42, 2.00 | 8.5 10.2 12.7 | 2115 |
| 490 | 3.20, 0.56 | 3.72, 5.12 | 1.09, 5.14 | 8.4 24.1 27.4 | 5623 |
| 500 | 3.52, 0.31 | -1.83, 3.45 | 0.01, 1.91 | 9.4 41.3 19.5 | 5766 |
| 510 | 3.89, 0.36 | -0.48, 1.10 | 1.04, 2.10 | 10.8 29.4 12.5 | 3878 |
| 520 | 4.22, 0.38 | 0.51, 0.76 | 0.43, 1.20 | 12.0 6.2 10.4 | 2594 |
| 530 | 4.76, 0.47 | 0.94, 0.53 | 1.35, 0.64 | 13.9 1.7 2.2 | 1419 |
| 540 | 5.51, 0.71 | 1.51, 0.38 | 2.16, 0.58 | 16.4 1.6 4.4 | 1131 |
| 550 | 6.69, 1.30 | 2.03, 0.36 | 3.02, 0.71 | 20.1 3.4 7.9 | 1334 |
| 560 | 8.74, 3.14 | 2.54, 0.39 | 4.13, 1.15 | 26.3 5.5 12.6 | 2171 |
| 570 | 9.54, 11.11 | 3.12, 0.48 | 5.59, 2.66 | 38.4 8.0 19.4 | 5445 |
| 580 | -3.99, 9.80 | 3.85, 0.67 | 6.49, 5.52 | 52.3 11.0 26.9 | 9414 |
| 590 | -2.98, 3.97 | 4.88, 1.06 | 0.61, 13.29 | 49.9 14.8 46.1 | 11746 |
| 600 | -1.72, 1.63 | 6.50, 2.09 | -5.32, 4.78 | 49.5 20.5 61.9 | 10885 |
| 610 | -0.44, 0.83 | 8.81, 5.58 | -3.12, 1.70 | 31.8 29.6 66.0 | 9085 |
| 620 | 0.40, 0.54 | 5.47, 15.51 | -1.73, 0.86 | 6.7 45.0 64.3 | 10565 |
| 630 | 1.00, 0.42 | -7.43, 8.80 | -0.87, 0.54 | 1.0 62.8 56.9 | 11238 |
| 640 | 1.50, 0.37 | -5.10, 2.84 | -0.28, 0.39 | 1.5 69.8 39.7 | 8319 |
| 650 | 1.95, 0.36 | -3.14, 1.32 | 0.18, 0.32 | 3.1 71.6 13.2 | 6106 |
| 660 | 2.41, 0.40 | -2.00, 0.79 | 0.57, 0.29 | 5.0 70.4 2.6 | 4852 |
| 670 | 2.93, 0.51 | -1.27, 0.51 | 0.93, 0.28 | 7.3 68.4 0.6 | 4047 |
| 680 | 3.60, 0.72 | -0.73, 0.37 | 1.30, 0.32 | 10.1 62.9 0.9 | 3443 |
| 690 | 4.55, 1.20 | -0.33, 0.28 | 1.71, 0.40 | 14.0 51.3 2.3 | 3032 |
| 700 | 6.02, 2.53 | 0.00, 0.24 | 2.23, 0.61 | 20.1 28.3 4.7 | 3080 |
| 710 | 7.25, 7.20 | 0.28, 0.21 | 2.88, 1.21 | 31.0 9.1 8.7 | 5219 |
| 720 | -1.91, 11.11 | 0.54, 0.20 | 3.05, 2.23 | 47.9 2.7 12.8 | 9969 |
| 730 | -3.87, 4.42 | 0.78, 0.21 | 3.55, 4.32 | 54.9 0.7 21.3 | 10191 |
| 740 | -3.02, 2.48 | 1.04, 0.24 | -1.41, 6.25 | 57.3 0.3 40.2 | 12256 |
| 750 | -2.15, 1.14 | 1.34, 0.31 | -2.52, 2.28 | 63.9 1.0 53.7 | 10580 |
| 760 | -1.34, 0.63 | 1.72, 0.49 | -1.54, 0.95 | 64.7 2.6 58.5 | 8501 |
| 770 | -0.80, 0.41 | 2.25, 0.99 | -0.88, 0.51 | 62.3 6.0 58.6 | 7160 |
| 780 | -0.42, 0.29 | 2.51, 2.62 | -0.45, 0.32 | 56.5 13.8 54.6 | 6994 |
| 790 | -0.14, 0.22 | -0.47, 3.50 | -0.15, 0.23 | 44.7 29.3 44.4 | 7681 |
| 800 | 0.08, 0.17 | -1.02, 1.33 | 0.07, 0.17 | 24.2 39.9 24.9 | 5453 |
| 810 | 0.25, 0.13 | -0.47, 0.58 | 0.24, 0.13 | 10.7 40.5 11.2 | 3527 |
| 820 | 0.40, 0.11 | -0.09, 0.32 | 0.38, 0.11 | 5.2 31.2 5.6 | 2165 |
| 830 | 0.52, 0.09 | 0.17, 0.21 | 0.50, 0.09 | 2.7 15.1 3.0 | 1205 |
| 840 | 0.62, 0.08 | 0.36, 0.15 | 0.60, 0.07 | 1.5 6.5 1.7 | 768 |
| 850 | 0.71, 0.07 | 0.50, 0.11 | 0.68, 0.06 | 0.8 3.1 0.9 | 560 |
| 860 | 0.79, 0.06 | 0.61, 0.09 | 0.76, 0.06 | 0.4 1.6 0.5 | 439 |
| 870 | 0.86, 0.05 | 0.70, 0.07 | 0.82, 0.05 | 0.2 0.8 0.3 | 360 |
| 880 | 0.92, 0.05 | 0.78, 0.06 | 0.88, 0.04 | 0.1 0.4 0.1 | 304 |
| 890 | 0.97, 0.04 | 0.85, 0.05 | 0.94, 0.04 | 0.0 0.2 0.0 | 262 |
| 900 | 1.02, 0.04 | 0.91, 0.05 | 0.98, 0.04 | 0.0 0.1 0.0 | 229 |
| 910 | 1.07, 0.03 | 0.96, 0.04 | 1.03, 0.03 | 0.0 0.0 0.0 | 203 |
| 920 | 1.11, 0.03 | 1.01, 0.04 | 1.07, 0.03 | 0.1 0.0 0.0 | 182 |
| 930 | 1.14, 0.03 | 1.05, 0.03 | 1.11, 0.03 | 0.1 0.0 0.1 | 165 |
| 940 | 1.18, 0.03 | 1.09, 0.03 | 1.14, 0.03 | 0.2 0.1 0.1 | 150 |
| 950 | 1.21, 0.02 | 1.13, 0.03 | 1.17, 0.02 | 0.2 0.1 0.2 | 138 |

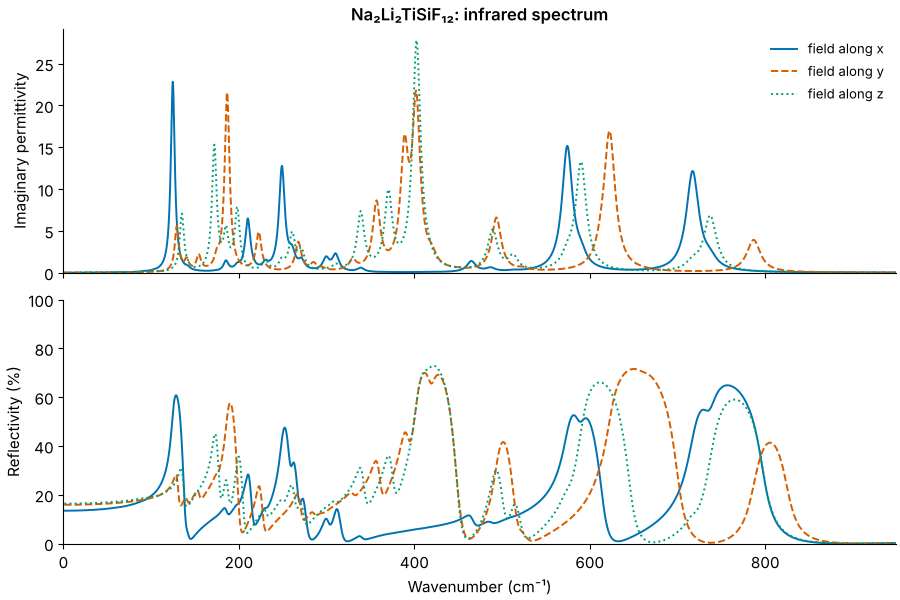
The imaginary permittivity (top) and the reflectivity at normal incidence (bottom) of ordering S20 (P2), for light polarised along each Cartesian axis. Each line has an assumed width of 3 cm⁻¹ plus 2% of its frequency.

Without damping, the widest bands of negative permittivity are 738–797 cm⁻¹ along x and z; 660–700 cm⁻¹ along y.

### Error bars

The whole strength is 5648 ± 1 km/mol per formula unit. None of the tests changes it in these digits. With the field's response in HSE06 instead it is 5705 km/mol per formula unit, which the error bar leaves out.

The error bars are numerical, and rounded up. They leave out the functional's own error, which is usually the larger, and all effects of temperature.

### Limits

Widths are assumed. Overtones, combinations, free carriers and the shifts that a powder's grains cause are left out.

## Phonon polaritons: polymorph F3 of Na2Li2TiSiF12

### Ordering S20 (P2)

It stands for 72% of the polymorph at 300 K. Its modes are its own, so what follows isn't averaged with other orderings.

The modes are from r²SCAN+rVV10, and the response to a field from r²SCAN, in our DFT code.

Light and a polar vibration of the same frequency mix into a phonon polariton. Its wave vector is k = 2πν√ε(ν), where ε(ν) is ε∞ plus each mode's S/(ν₀² − ν²). The strengths S follow from the Born charges and the modes, and are printed in the log of the infrared spectrum.

With ε∞ of 1.967, 2.028 and 2.043 along x, y and z, and without damping, these give the following. A dash marks a negative permittivity, at which no wave travels. Only the diagonal is used, which is approximate in a crystal of this low symmetry.

| cm⁻¹ | ε xx | ε yy | ε zz | k/2π along x, y, z's fields (cm⁻¹) |
| --- | --- | --- | --- | --- |
| 15.4 | 4.68 | 5.42 | 5.58 | 33 36 36 |
| 30.4 | 4.74 | 5.46 | 5.63 | 66 71 72 |
| 45.4 | 4.86 | 5.54 | 5.71 | 100 107 109 |
| 60.4 | 5.09 | 5.65 | 5.97 | 136 144 148 |
| 75.4 | 5.36 | 5.83 | 6.01 | 175 182 185 |
| 90.4 | 6.15 | 6.10 | 6.65 | 224 223 233 |
| 105.4 | 7.40 | 6.58 | 6.53 | 287 270 269 |
| 120.4 | 18.86 | 8.05 | 7.72 | 523 342 335 |
| 135.4 | -1.43 | 4.99 | -39.97 | – 303 – |
| 150.4 | 2.06 | 7.51 | 6.83 | 216 412 393 |
| 165.4 | 3.37 | 7.86 | 13.15 | 303 464 600 |
| 180.4 | 4.84 | 15.56 | 3.44 | 397 712 335 |
| 195.4 | 5.45 | -3.13 | 10.90 | 456 – 645 |
| 210.4 | -129.22 | 3.14 | 1.68 | – 373 273 |
| 225.4 | 4.18 | -3.10 | 4.63 | 461 – 485 |
| 240.4 | 8.08 | 3.20 | 4.79 | 683 430 526 |
| 255.4 | -3.75 | 4.86 | 7.19 | – 563 685 |
| 270.4 | 4.38 | -1.08 | 12.31 | 566 – 949 |
| 285.4 | 1.42 | -5.99 | 3.67 | 340 – 547 |
| 300.4 | -4.39 | 4.50 | 4.84 | – 637 661 |
| 315.4 | -0.35 | 5.88 | 5.68 | – 765 752 |
| 330.4 | 1.64 | -0.98 | 9.57 | 424 – 1022 |
| 345.4 | 1.50 | 9.48 | 1.96 | 423 1063 484 |
| 360.4 | 2.05 | -3.51 | 9.49 | 516 – 1110 |
| 375.4 | 2.30 | 10.30 | -1.81 | 570 1205 – |
| 390.4 | 2.53 | -32.95 | 12.63 | 621 – 1388 |
| 405.4 | 2.70 | -35.25 | -52.94 | 666 – – |
| 420.4 | 2.93 | -26.81 | -7.11 | 720 – – |
| 435.4 | 3.20 | -2.08 | -2.09 | 779 – – |
| 450.4 | 3.67 | 0.46 | 0.00 | 863 307 13 |
| 465.4 | -16.77 | 1.44 | 1.51 | – 558 573 |
| 480.4 | 3.41 | 3.83 | 4.84 | 887 940 1057 |
| 495.4 | 3.23 | -23.17 | -3.41 | 890 – – |
| 510.4 | 4.16 | -0.72 | 5.25 | 1041 – 1170 |
| 525.4 | 4.53 | -0.16 | 0.74 | 1118 – 452 |
| 540.4 | 5.68 | 1.51 | 2.21 | 1288 664 804 |
| 555.4 | 8.37 | 2.32 | 3.74 | 1607 845 1074 |
| 570.4 | 29.81 | 3.20 | 8.07 | 3114 1020 1620 |
| 585.4 | -5.15 | 4.51 | 20.72 | – 1243 2665 |
| 600.4 | -2.27 | 7.37 | -8.41 | – 1630 – |
| 615.4 | -0.05 | 14.24 | -2.59 | – 2323 – |
| 630.4 | 1.00 | -15.63 | -0.93 | 629 – – |
| 645.4 | 1.74 | -4.50 | -0.04 | 852 – – |
| 660.4 | 2.46 | -2.64 | 0.58 | 1035 – 504 |
| 675.4 | 3.36 | -1.02 | 1.14 | 1238 – 722 |
| 690.4 | 4.95 | -0.34 | 1.79 | 1537 – 923 |
| 705.4 | 10.04 | 0.15 | 2.92 | 2235 272 1205 |
| 720.4 | -31.62 | 0.55 | 1.71 | – 533 942 |
| 735.4 | 0.19 | 0.94 | 31.08 | 317 711 4100 |
| 750.4 | -2.53 | 1.41 | -3.93 | – 890 – |
| 765.4 | -1.13 | 2.26 | -1.35 | – 1150 – |
| 780.4 | -0.45 | 6.39 | -0.50 | – 1972 – |
| 795.4 | -0.04 | -3.43 | -0.05 | – – – |
| 810.4 | 0.25 | -0.67 | 0.24 | 402 – 393 |
| 825.4 | 0.46 | 0.01 | 0.44 | 557 74 547 |
| 840.4 | 0.62 | 0.34 | 0.60 | 661 490 649 |
| 855.4 | 0.75 | 0.55 | 0.72 | 740 634 726 |
| 870.4 | 0.86 | 0.70 | 0.82 | 805 728 790 |
| 885.4 | 0.94 | 0.81 | 0.91 | 861 799 844 |
| 900.4 | 1.02 | 0.91 | 0.98 | 910 858 893 |
| 915.4 | 1.09 | 0.99 | 1.05 | 955 909 938 |
| 930.4 | 1.15 | 1.05 | 1.11 | 996 955 979 |
| 945.4 | 1.20 | 1.11 | 1.16 | 1034 997 1018 |
| 960.4 | 1.24 | 1.16 | 1.20 | 1070 1036 1054 |
| 975.4 | 1.28 | 1.21 | 1.25 | 1105 1072 1089 |
| 990.4 | 1.32 | 1.25 | 1.28 | 1137 1107 1123 |
| 1005.4 | 1.35 | 1.29 | 1.32 | 1169 1141 1155 |
| 1020.4 | 1.38 | 1.32 | 1.35 | 1200 1173 1186 |

Where some of the whole tensor's principal values are negative and others positive the crystal is hyperbolic, and guides light on cones. These are the ranges over which the number of negative values stays the same, leaving out those narrower than 3 cm⁻¹:

| From (cm⁻¹) | To (cm⁻¹) | Signs |
| --- | --- | --- |
| 125 | 129 | one principal value negative |
| 132 | 135 | one principal value negative |
| 189 | 198 | one principal value negative |
| 200 | 206 | one principal value negative |
| 210 | 215 | one principal value negative |
| 223 | 228 | one principal value negative |
| 249 | 261 | one principal value negative |
| 263 | 268 | one principal value negative |
| 268 | 271 | one principal value negative |
| 271 | 279 | one principal value negative |
| 310 | 317 | one principal value negative |
| 339 | 345 | one principal value negative |
| 357 | 362 | one principal value negative |
| 371 | 376 | one principal value negative |
| 389 | 393 | one principal value negative |
| 403 | 415 | two negative |
| 416 | 419 | two negative |
| 420 | 449 | two negative |
| 490 | 494 | one principal value negative |
| 494 | 502 | two negative |
| 502 | 513 | one principal value negative |
| 515 | 521 | one principal value negative |
| 575 | 590 | one principal value negative |
| 590 | 613 | two negative |
| 615 | 622 | one principal value negative |
| 623 | 647 | two negative |
| 647 | 660 | one principal value negative |
| 660 | 700 | one principal value negative |
| 717 | 737 | one principal value negative |
| 737 | 787 | two negative |
| 787 | 794 | all three negative |
| 794 | 800 | two negative |
| 800 | 825 | one principal value negative |

A flat face binds a surface polariton near where ε rises through −1, and a small sphere resonates where it rises through −2. Taking each axis as if it were isotropic, and leaving out crossings that lie within 1 cm⁻¹ of a mode with strength along that axis:

| Axis | ε = −1 (cm⁻¹) | ε = −2 (cm⁻¹) |
| --- | --- | --- |
| x | 136, 214, 257, 266, 274, 301, 314, 467, 588, 607, 735, 768 | 214, 257, 264, 273, 301, 313, 466, 587, 602, 734, 755 |
| y | 131, 198, 227, 270, 361, 393, 419, 442, 509, 524, 676, 806 | 131, 197, 226, 270, 361, 393, 418, 436, 505, 659, 663, 800 |
| z | 137, 177, 188, 204, 264, 274, 343, 376, 442, 499, 518, 576, 629, 719, 770 | 137, 177, 188, 203, 263, 273, 343, 375, 436, 497, 516, 575, 619, 719, 759 |

With a break of under 0.5 cm⁻¹ taken as none, the widest band in which ε is under −1 is 737.3–767.6 cm⁻¹ along x, 622.6–675.7 cm⁻¹ along y and 402.6–442.3 cm⁻¹ along z. Such a band can end within 1 cm⁻¹ of a mode, and so at a crossing that the table leaves out.

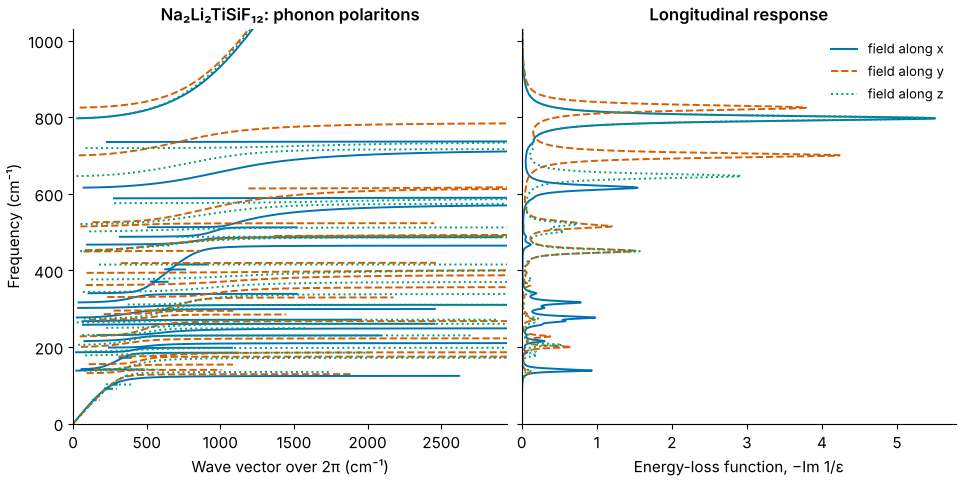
Left: the dispersion of light in ordering S20 (P2), without damping, for a field along each Cartesian axis. No wave travels where a curve is missing. Right: the energy-loss function with the assumed widths, which peaks at the longitudinal frequencies.

The widest ranges over which it is hyperbolic without a break, on a grid with steps of 0.17 cm⁻¹, are 717–787, 402–450 and 614–660 cm⁻¹.

## Raman spectrum: polymorph F3 of Na2Li2TiSiF12

Polymorph F3 of Na2Li2TiSiF12 has several orderings, and each that is calculated stands for those nearest to it. At 300 K, ordering S20 (P2) stands for 72% of the polymorph. Orderings that stand for the other 28% weren't taken further.

### The Raman tensors

A vibration scatters light if it changes the polarisability. The modes are from r²SCAN+rVV10. Third-order perturbation theory in r²SCAN, in our DFT code, gives how a shift of each atom changes the cell's polarisability. It bounds its own error by the change between its k-meshes and by a sum rule.

It returned these slopes of the polarisability in Å², for a shift of each atom along each axis, and 0.0597 Å² as the bound on any one's error. They were then made to sum to zero over the atoms, and averaged over the symmetry.

| Atom | Shift | xx | yy | zz | yz | xz | xy |
| --- | --- | --- | --- | --- | --- | --- | --- |
| Li1 | x | 0.0000 | 0.0000 | 0.0000 | -0.1525 | 0.0000 | -0.2204 |
| Li1 | y | 0.0697 | 0.0481 | -0.0747 | 0.0000 | 0.1030 | 0.0000 |
| Li1 | z | 0.0000 | 0.0000 | 0.0000 | -0.0510 | 0.0000 | -0.1719 |
| Li2 | x | 0.0000 | 0.0000 | 0.0000 | 0.1627 | 0.0000 | 0.2184 |
| Li2 | y | -0.0570 | 0.2562 | -0.3060 | 0.0000 | 0.4246 | 0.0000 |
| Li2 | z | 0.0000 | 0.0000 | 0.0000 | -0.2450 | 0.0000 | -0.3166 |
| F1 | x | -1.9793 | -0.5629 | -0.7881 | 0.1707 | -0.2637 | -0.4878 |
| F1 | y | -0.6534 | -2.1104 | -0.9096 | -0.1796 | 0.1806 | -0.2572 |
| F1 | z | -0.3749 | -0.3873 | -1.5603 | -0.4981 | -0.3051 | 0.1794 |
| F2 | x | -1.9490 | -0.4977 | -0.8056 | -0.1441 | -0.2674 | 0.4407 |
| F2 | y | 0.6591 | 2.0456 | 1.0100 | -0.1650 | -0.0977 | -0.1346 |
| F2 | z | -0.3031 | -0.3233 | -1.3384 | 0.6156 | -0.4199 | -0.1488 |
| F3 | x | -0.8810 | -0.5743 | -0.5531 | 0.0238 | 0.2795 | 0.0093 |
| F3 | y | -0.0023 | -0.0516 | 0.0420 | 0.3185 | -0.0071 | -0.1306 |
| F3 | z | 0.5149 | 0.6853 | 1.1526 | -0.0177 | -0.2582 | 0.0095 |
| F4 | x | 1.9680 | 0.7485 | 0.4865 | -0.0465 | -0.5983 | 0.0068 |
| F4 | y | -0.0283 | -0.0782 | -0.0195 | -0.7316 | -0.0606 | 0.4777 |
| F4 | z | -0.7619 | -1.0691 | -2.7227 | 0.1032 | 0.1531 | -0.0414 |
| F5 | x | -0.8681 | -0.5780 | -0.5028 | -0.0409 | -0.1335 | -0.2463 |
| F5 | y | -0.4467 | -1.1281 | -0.5066 | -0.2431 | -0.0355 | -0.2443 |
| F5 | z | -0.2658 | -0.4406 | -0.5365 | -0.2982 | -0.2138 | -0.0518 |
| F6 | x | 0.8681 | 0.5780 | 0.5028 | -0.0409 | 0.1335 | -0.2463 |
| F6 | y | -0.4467 | -1.1281 | -0.5066 | 0.2431 | -0.0355 | 0.2443 |
| F6 | z | 0.2658 | 0.4406 | 0.5365 | -0.2982 | 0.2138 | -0.0518 |
| F7 | x | 1.9490 | 0.4977 | 0.8056 | -0.1441 | 0.2674 | 0.4407 |
| F7 | y | 0.6591 | 2.0456 | 1.0100 | 0.1650 | -0.0977 | 0.1346 |
| F7 | z | 0.3031 | 0.3233 | 1.3384 | 0.6156 | 0.4199 | -0.1488 |
| F8 | x | 0.8810 | 0.5743 | 0.5531 | 0.0238 | -0.2795 | 0.0093 |
| F8 | y | -0.0023 | -0.0516 | 0.0420 | -0.3185 | -0.0071 | 0.1306 |
| F8 | z | -0.5149 | -0.6853 | -1.1526 | -0.0177 | 0.2582 | 0.0095 |
| F9 | x | -0.8801 | -0.6198 | -0.5057 | 0.0361 | -0.1587 | 0.2474 |
| F9 | y | 0.4398 | 1.0930 | 0.6217 | -0.2455 | 0.0099 | -0.2556 |
| F9 | z | -0.2705 | -0.4224 | -0.5411 | 0.3293 | -0.2008 | 0.0702 |
| F10 | x | 1.9793 | 0.5629 | 0.7881 | 0.1707 | 0.2637 | -0.4878 |
| F10 | y | -0.6534 | -2.1104 | -0.9096 | 0.1796 | 0.1806 | 0.2572 |
| F10 | z | 0.3749 | 0.3873 | 1.5603 | -0.4981 | 0.3051 | 0.1794 |
| F11 | x | -1.9680 | -0.7485 | -0.4865 | -0.0465 | 0.5983 | 0.0068 |
| F11 | y | -0.0283 | -0.0782 | -0.0195 | 0.7316 | -0.0606 | -0.4777 |
| F11 | z | 0.7619 | 1.0691 | 2.7227 | 0.1032 | -0.1531 | -0.0414 |
| F12 | x | 0.8801 | 0.6198 | 0.5057 | 0.0361 | 0.1587 | 0.2474 |
| F12 | y | 0.4398 | 1.0930 | 0.6217 | 0.2455 | 0.0099 | 0.2556 |
| F12 | z | 0.2705 | 0.4224 | 0.5411 | 0.3293 | 0.2008 | 0.0702 |
| Na1 | x | 0.0000 | 0.0000 | 0.0000 | -0.1357 | 0.0000 | -0.1378 |
| Na1 | y | -0.0097 | 0.0601 | -0.1097 | 0.0000 | -0.0596 | 0.0000 |
| Na1 | z | 0.0000 | 0.0000 | 0.0000 | 0.0309 | 0.0000 | 0.1064 |
| Na2 | x | 0.0000 | 0.0000 | 0.0000 | 0.1393 | 0.0000 | 0.1496 |
| Na2 | y | 0.0048 | -0.1323 | 0.2024 | 0.0000 | -0.2918 | 0.0000 |
| Na2 | z | 0.0000 | 0.0000 | 0.0000 | 0.0325 | 0.0000 | 0.2197 |
| Si1 | x | 0.0000 | 0.0000 | 0.0000 | -0.0294 | 0.0000 | -0.0180 |
| Si1 | y | 0.0113 | 0.1070 | -0.1578 | 0.0000 | 0.0319 | 0.0000 |
| Si1 | z | 0.0000 | 0.0000 | 0.0000 | 0.0188 | 0.0000 | -0.0246 |
| Ti1 | x | 0.0000 | 0.0000 | 0.0000 | 0.0173 | 0.0000 | 0.0682 |
| Ti1 | y | 0.0444 | 0.1202 | -0.0301 | 0.0000 | -0.1875 | 0.0000 |
| Ti1 | z | 0.0000 | 0.0000 | 0.0000 | -0.2545 | 0.0000 | 0.1528 |

Summing over the atoms with a mode's eigenvector, over the roots of the masses, gives its Raman tensor, in Å²/√amu. A degenerate mode has one for each partner.

| cm⁻¹ | Symmetry | xx | yy | zz | yz | xz | xy |
| --- | --- | --- | --- | --- | --- | --- | --- |
| 61.2 | B | 0.000 | 0.000 | 0.000 | -0.003 | 0.000 | 0.002 |
| 91.1 | B | 0.000 | 0.000 | 0.000 | -0.019 | 0.000 | 0.014 |
| 102.3 | B | 0.000 | 0.000 | 0.000 | 0.014 | 0.000 | -0.011 |
| 124.7 | B | 0.000 | 0.000 | 0.000 | -0.007 | 0.000 | 0.004 |
| 129.3 | A | -0.014 | 0.003 | -0.001 | 0.000 | 0.001 | 0.000 |
| 135.0 | B | 0.000 | 0.000 | 0.000 | 0.000 | 0.000 | 0.012 |
| 140.4 | A | -0.020 | -0.005 | 0.002 | 0.000 | -0.015 | 0.000 |
| 141.5 | B | 0.000 | 0.000 | 0.000 | 0.045 | 0.000 | 0.019 |
| 154.2 | A | -0.039 | 0.037 | 0.043 | 0.000 | 0.002 | 0.000 |
| 172.1 | B | 0.000 | 0.000 | 0.000 | 0.087 | 0.000 | -0.072 |
| 174.9 | A | 0.112 | -0.067 | -0.046 | 0.000 | 0.060 | 0.000 |
| 185.3 | B | 0.000 | 0.000 | 0.000 | 0.005 | 0.000 | -0.009 |
| 186.6 | A | 0.032 | 0.019 | -0.053 | 0.000 | -0.087 | 0.000 |
| 198.2 | B | 0.000 | 0.000 | 0.000 | 0.016 | 0.000 | 0.019 |
| 210.2 | B | 0.000 | 0.000 | 0.000 | 0.033 | 0.000 | 0.029 |
| 222.7 | A | -0.100 | -0.040 | 0.120 | 0.000 | 0.045 | 0.000 |
| 227.3 | A | 0.236 | -0.118 | -0.034 | 0.000 | -0.008 | 0.000 |
| 230.3 | B | 0.000 | 0.000 | 0.000 | 0.128 | 0.000 | -0.020 |
| 249.1 | B | 0.000 | 0.000 | 0.000 | -0.099 | 0.000 | 0.062 |
| 260.7 | B | 0.000 | 0.000 | 0.000 | 0.056 | 0.000 | -0.122 |
| 267.8 | A | 0.025 | -0.263 | 0.210 | 0.000 | 0.130 | 0.000 |
| 271.4 | B | 0.000 | 0.000 | 0.000 | -0.146 | 0.000 | 0.047 |
| 285.0 | A | -0.043 | 0.117 | -0.086 | 0.000 | -0.073 | 0.000 |
| 294.6 | A | 0.153 | -0.055 | -0.059 | 0.000 | 0.021 | 0.000 |
| 299.4 | B | 0.000 | 0.000 | 0.000 | 0.039 | 0.000 | 0.084 |
| 310.3 | B | 0.000 | 0.000 | 0.000 | -0.150 | 0.000 | 0.041 |
| 329.7 | A | -0.444 | 0.208 | 0.318 | 0.000 | -0.005 | 0.000 |
| 338.9 | B | 0.000 | 0.000 | 0.000 | 0.185 | 0.000 | -0.198 |
| 356.9 | A | 0.132 | 0.207 | -0.342 | 0.000 | -0.184 | 0.000 |
| 370.5 | B | 0.000 | 0.000 | 0.000 | -0.065 | 0.000 | 0.041 |
| 388.8 | A | 0.197 | -0.185 | 0.060 | 0.000 | 0.008 | 0.000 |
| 402.2 | A | 0.233 | -0.103 | -0.044 | 0.000 | 0.057 | 0.000 |
| 402.6 | B | 0.000 | 0.000 | 0.000 | 0.030 | 0.000 | 0.078 |
| 415.6 | B | 0.000 | 0.000 | 0.000 | 0.156 | 0.000 | -0.059 |
| 420.1 | A | -0.208 | 0.079 | 0.094 | 0.000 | 0.047 | 0.000 |
| 451.1 | A | 0.036 | 0.042 | 0.032 | 0.000 | -0.063 | 0.000 |
| 465.0 | B | 0.000 | 0.000 | 0.000 | 0.006 | 0.000 | 0.002 |
| 486.8 | B | 0.000 | 0.000 | 0.000 | -0.001 | 0.000 | -0.030 |
| 489.7 | A | -0.010 | -0.144 | 0.125 | 0.000 | -0.154 | 0.000 |
| 490.0 | B | 0.000 | 0.000 | 0.000 | 0.219 | 0.000 | 0.226 |
| 493.7 | A | 0.015 | -0.167 | 0.216 | 0.000 | -0.186 | 0.000 |
| 512.7 | B | 0.000 | 0.000 | 0.000 | -0.021 | 0.000 | -0.022 |
| 523.4 | A | 0.104 | -0.024 | 0.220 | 0.000 | -0.073 | 0.000 |
| 574.4 | B | 0.000 | 0.000 | 0.000 | -0.026 | 0.000 | -0.002 |
| 590.1 | B | 0.000 | 0.000 | 0.000 | -0.003 | 0.000 | 0.100 |
| 613.3 | A | -0.971 | -0.959 | -1.070 | 0.000 | -0.025 | 0.000 |
| 622.6 | A | -0.285 | -0.297 | -0.337 | 0.000 | 0.073 | 0.000 |
| 659.8 | A | -0.479 | -0.585 | -0.520 | 0.000 | 0.010 | 0.000 |
| 717.3 | B | 0.000 | 0.000 | 0.000 | 0.015 | 0.000 | 0.011 |
| 737.3 | B | 0.000 | 0.000 | 0.000 | -0.008 | 0.000 | -0.003 |
| 786.8 | A | 0.000 | -0.007 | -0.034 | 0.000 | -0.004 | 0.000 |

### The lines of a powder

A powder sees only a tensor's mean a and its anisotropy γ, summed in squares over any partners. The activity, here for each primitive cell, is 45a² + 7γ², and the depolarisation ratio is 3γ²/(45a² + 4γ²), which is 0.75 unless the mode keeps the whole symmetry. For the strongest line, at 613 cm⁻¹ (A), a² = 0.9999 and γ² = 0.0129 Å⁴/amu, so 45a² + 7γ² = 45.09. A line's area is the activity times (ν₀ − ν)⁴ (n + 1)/ν, where ν₀ is the laser's 18,797 cm⁻¹ and n is the mode's occupation, here 0.056 at 300 K. These modes include polar ones. Light that is sent straight back makes a wave along its own path, whose field mixes those modes and moves some of their scattering to other frequencies. So the waves were found for 300 directions, and each one's scattering was shared among the modes that it is made of, with a weight of 1/(1 + (Δ/15 cm⁻¹)⁴) for its distance Δ from each. That usually lowers a polar line's activity, and mixing can raise it. The depolarisation ratios are those of the plain tensors. For this line the activity that is seen becomes 40.96. As the share of the light that is sent straight back, this line's is 21.9 × 10⁻⁹ per cm and steradian.

| cm⁻¹ | Symmetry | a² | γ² | Activity (Å⁴/amu) | Activity seen | Depolarisation | Area (strongest = 100) | Kinetic energy and motion |
| --- | --- | --- | --- | --- | --- | --- | --- | --- |
| 61.2 | B | 0 | 0 | 0.0003 | 0.0004 | 0.75 | 0.0 | F 77% |
| 91.1 | B | 0 | 0.0016 | 0.0113 | 0.0116 | 0.75 | 0.6 | F 82% |
| 102.3 | B | 0 | 0.0010 | 0.0068 | 0.0065 | 0.75 | 0.3 | F 63%, Na 15% |
| 124.7 | B | 0 | 0.0002 | 0.0012 | 0.0026 | 0.75 | 0.1 | F 77%, Na 21% |
| 129.3 | A | 0 | 0.0002 | 0.0024 | 0.0038 | 0.41 | 0.1 | F 92% |
| 135.0 | B | 0 | 0.0004 | 0.0030 | 0.0027 | 0.75 | 0.1 | F 90% |
| 140.4 | A | 0.0001 | 0.0011 | 0.0100 | 0.0091 | 0.47 | 0.2 | F 88% |
| 141.5 | B | 0 | 0.0071 | 0.0495 | 0.0467 | 0.75 | 1.1 | F 77% |
| 154.2 | A | 0.0002 | 0.0062 | 0.0521 | 0.0557 | 0.56 | 1.1 | F 58%, Na 24% |
| 172.1 | B | 0 | 0.0382 | 0.267 | 0.227 | 0.75 | 3.7 | F 76%, Na 19% |
| 174.9 | A | 0 | 0.0397 | 0.278 | 0.265 | 0.75 | 4.2 | F 61%, Na 34% |
| 185.3 | B | 0 | 0.0003 | 0.0023 | 0.0425 | 0.75 | 0.6 | Na 80% |
| 186.6 | A | 0 | 0.0290 | 0.203 | 0.125 | 0.75 | 1.8 | F 58%, Na 41% |
| 198.2 | B | 0 | 0.0018 | 0.0126 | 0.0833 | 0.75 | 1.1 | Na 57%, F 39% |
| 210.2 | B | 0 | 0.0059 | 0.0413 | 0.0513 | 0.75 | 0.6 | Li 33%, F 30%, Na 19% |
| 222.7 | A | 0 | 0.0449 | 0.316 | 0.284 | 0.74 | 3.0 | F 66%, Na 32% |
| 227.3 | A | 0.0008 | 0.103 | 0.753 | 0.755 | 0.69 | 7.7 | F 64%, Na 35% |
| 230.3 | B | 0 | 0.0502 | 0.351 | 0.376 | 0.75 | 3.8 | Na 51%, F 37% |
| 249.1 | B | 0 | 0.0413 | 0.289 | 0.284 | 0.75 | 2.5 | Na 46%, F 41% |
| 260.7 | B | 0 | 0.0537 | 0.376 | 0.377 | 0.75 | 3.1 | F 47%, Li 27%, Na 21% |
| 267.8 | A | 0.0001 | 0.221 | 1.55 | 1.29 | 0.75 | 10.2 | F 86% |
| 271.4 | B | 0 | 0.0704 | 0.493 | 0.735 | 0.75 | 5.7 | F 75% |
| 285.0 | A | 0 | 0.0506 | 0.355 | 0.453 | 0.75 | 3.3 | F 97% |
| 294.6 | A | 0.0002 | 0.0454 | 0.325 | 0.298 | 0.72 | 2.0 | F 97% |
| 299.4 | B | 0 | 0.0256 | 0.179 | 0.234 | 0.75 | 1.6 | F 54%, Li 42% |
| 310.3 | B | 0 | 0.0724 | 0.507 | 0.427 | 0.75 | 2.7 | F 56%, Li 37% |
| 329.7 | A | 0.0007 | 0.509 | 3.60 | 3.62 | 0.74 | 20.9 | F 93% |
| 338.9 | B | 0 | 0.221 | 1.55 | 1.45 | 0.75 | 8.0 | F 77% |
| 356.9 | A | 0 | 0.367 | 2.57 | 2.18 | 0.75 | 11.2 | F 86% |
| 370.5 | B | 0 | 0.0175 | 0.123 | 0.150 | 0.75 | 0.7 | Li 52%, F 44% |
| 388.8 | A | 0.0006 | 0.112 | 0.814 | 0.857 | 0.71 | 3.9 | F 63%, Li 35% |
| 402.2 | A | 0.0008 | 0.106 | 0.779 | 0.472 | 0.69 | 2.0 | Li 61%, F 39% |
| 402.6 | B | 0 | 0.0211 | 0.147 | 0.187 | 0.75 | 0.8 | Li 79%, F 20% |
| 415.6 | B | 0 | 0.0833 | 0.583 | 0.492 | 0.75 | 2.0 | F 74%, Li 25% |
| 420.1 | A | 0.0001 | 0.0935 | 0.661 | 0.699 | 0.74 | 2.8 | F 93% |
| 451.1 | A | 0.0013 | 0.0118 | 0.143 | 0.133 | 0.33 | 0.5 | F 61%, Li 38% |
| 465.0 | B | 0 | 0.0001 | 0.0008 | 0.0162 | 0.75 | 0.1 | F 79%, Si 16% |
| 486.8 | B | 0 | 0.0028 | 0.0194 | 0.181 | 0.75 | 0.6 | F 86% |
| 489.7 | A | 0.0001 | 0.126 | 0.887 | 0.770 | 0.74 | 2.5 | F 86% |
| 490.0 | B | 0 | 0.297 | 2.08 | 1.36 | 0.75 | 4.5 | F 92% |
| 493.7 | A | 0.0005 | 0.214 | 1.52 | 1.20 | 0.73 | 3.9 | F 88% |
| 512.7 | B | 0 | 0.0028 | 0.0193 | 0.641 | 0.75 | 2.0 | F 85% |
| 523.4 | A | 0.0100 | 0.0604 | 0.874 | 0.751 | 0.26 | 2.3 | F 75%, Li 22% |
| 574.4 | B | 0 | 0.0020 | 0.0143 | 0.0765 | 0.75 | 0.2 | F 56%, Ti 39% |
| 590.1 | B | 0 | 0.0297 | 0.208 | 0.299 | 0.75 | 0.8 | F 51%, Ti 39% |
| 613.3 | A | 1.000 | 0.0129 | 45.1 | 41.0 | 0.00 | 100.0 | F 95% |
| 622.6 | A | 0.0938 | 0.0181 | 4.35 | 4.97 | 0.01 | 11.9 | F 57%, Ti 34% |
| 659.8 | A | 0.279 | 0.0090 | 12.6 | 12.0 | 0.00 | 26.6 | F 99%; stretches Si–F |
| 717.3 | B | 0 | 0.0011 | 0.0075 | 0.0030 | 0.75 | 0.0 | Si 58%, F 39%; stretches Si–F |
| 737.3 | B | 0 | 0.0002 | 0.0015 | 0.0020 | 0.75 | 0.0 | Si 60%, F 36%; stretches Si–F |
| 786.8 | A | 0.0002 | 0.0010 | 0.0157 | 0.0042 | 0.24 | 0.0 | Si 56%, F 36%; stretches Si–F |

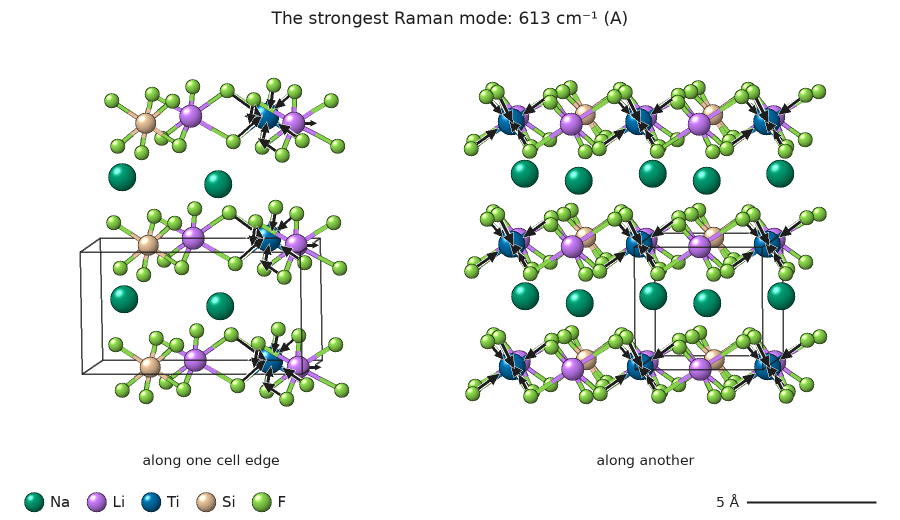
The strongest Raman mode of ordering S20 (P2), at 613 cm⁻¹ (A). Its kinetic energy and motion: F 95%. The arrows give the atoms' displacements, much enlarged and seen along two edges of the cell. Those under 15% of the largest are left out.

With each line a Lorentzian of 6 cm⁻¹, an assumed width, the spectrum's peaks are as follows, in % of the tallest.

| cm⁻¹ | Height |
| --- | --- |
| 91 | 0.6 |
| 102 | 0.4 |
| 141 | 1.4 |
| 154 | 1.4 |
| 174 | 6.6 |
| 186 | 2.9 |
| 198 | 1.6 |
| 211 | 1.3 |
| 228 | 10.7 |
| 249 | 3.4 |
| 268 | 13.3 |
| 285 | 4.3 |
| 295 | 3.4 |
| 299 | 3.0 |
| 310 | 3.7 |
| 330 | 21.7 |
| 339 | 10.4 |
| 357 | 11.7 |
| 370 | 1.6 |
| 389 | 4.3 |
| 402 | 3.3 |
| 420 | 3.7 |
| 451 | 0.7 |
| 466 | 0.4 |
| 490 | 8.9 |
| 513 | 2.5 |
| 523 | 2.6 |
| 576 | 0.9 |
| 613 | 100.0 |
| 660 | 26.8 |

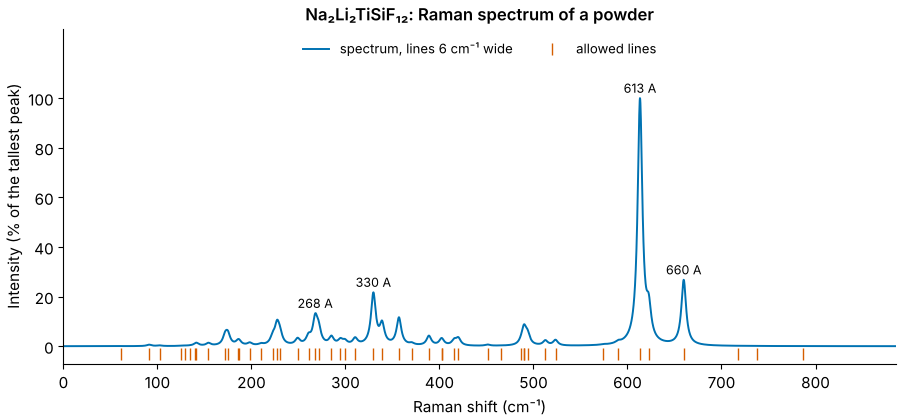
The Stokes Raman spectrum of a powder of ordering S20 (P2), for a laser at 532 nm and 300 K, with resonance left out, with an assumed width of 6 cm⁻¹. The ticks mark every real line that symmetry allows.

### Error bars

The program's bound of 0.0597 Å² is 2% of the largest slope, 2.72 Å². An area goes as a slope's square, so the strongest lines' areas are within about 5%, and weak lines' less well.

The error bars are numerical, and rounded up. They leave out the functional's own error, which is usually the larger, and all effects of temperature.

```
Our DFT code, r²SCAN, the Raman tensors by third-order perturbation theory: 18 atoms (P2 at rest), 4×3×2 k-points, 500 eV, 5.0 min on 16 CPU threads (Intel(R) Xeon(R) Processor @ 2.30GHz)
```

### Limits

The polarisability is the static one. Widths are assumed, and overtones and longitudinal lines are left out.

## Raman spectra of a single crystal: polymorph F3 of Na2Li2TiSiF12

### Ordering S20 (P2)

It stands for 72% of the polymorph at 300 K. Its modes are its own, so what follows isn't averaged with other orderings.

The modes are from r²SCAN+rVV10, and the response to a field from r²SCAN, in our DFT code.

A single crystal shows a mode's Raman tensor entry by entry. With the laser polarised along i and the analyser along j, a line's area goes as the square of the entry ij, summed over a degenerate mode's partners, times (ν₀ − ν)⁴ (n + 1)/ν, as in a powder. So turning the crystal sorts the lines by symmetry. The tensors are those calculated for the Raman spectrum, in the Cartesian axes of the relaxed cell, and are printed in its log.

The largest area is that of the mode at 613 cm⁻¹ (A) in the geometry zz, where the squared entry is 1.1439 Å⁴/amu. With that as 100, at 532 nm and 300 K, the areas are:

| cm⁻¹ | Symmetry | xx | yy | zz | yz | xz | xy |
| --- | --- | --- | --- | --- | --- | --- | --- |
| 61.2 | B | 0.0 | 0.0 | 0.0 | 0.0 | 0.0 | 0.0 |
| 91.1 | B | 0.0 | 0.0 | 0.0 | 0.6 | 0.0 | 0.3 |
| 102.3 | B | 0.0 | 0.0 | 0.0 | 0.3 | 0.0 | 0.2 |
| 124.7 | B | 0.0 | 0.0 | 0.0 | 0.0 | 0.0 | 0.0 |
| 129.3 | A | 0.2 | 0.0 | 0.0 | 0.0 | 0.0 | 0.0 |
| 135.0 | B | 0.0 | 0.0 | 0.0 | 0.0 | 0.0 | 0.1 |
| 140.4 | A | 0.3 | 0.0 | 0.0 | 0.0 | 0.2 | 0.0 |
| 141.5 | B | 0.0 | 0.0 | 0.0 | 1.6 | 0.0 | 0.3 |
| 154.2 | A | 1.0 | 1.0 | 1.3 | 0.0 | 0.0 | 0.0 |
| 172.1 | B | 0.0 | 0.0 | 0.0 | 4.4 | 0.0 | 3.0 |
| 174.9 | A | 7.1 | 2.5 | 1.2 | 0.0 | 2.0 | 0.0 |
| 185.3 | B | 0.0 | 0.0 | 0.0 | 0.0 | 0.0 | 0.0 |
| 186.6 | A | 0.5 | 0.2 | 1.4 | 0.0 | 3.8 | 0.0 |
| 198.2 | B | 0.0 | 0.0 | 0.0 | 0.1 | 0.0 | 0.2 |
| 210.2 | B | 0.0 | 0.0 | 0.0 | 0.5 | 0.0 | 0.4 |
| 222.7 | A | 3.8 | 0.6 | 5.4 | 0.0 | 0.8 | 0.0 |
| 227.3 | A | 20.4 | 5.1 | 0.4 | 0.0 | 0.0 | 0.0 |
| 230.3 | B | 0.0 | 0.0 | 0.0 | 5.9 | 0.0 | 0.1 |
| 249.1 | B | 0.0 | 0.0 | 0.0 | 3.1 | 0.0 | 1.2 |
| 260.7 | B | 0.0 | 0.0 | 0.0 | 0.9 | 0.0 | 4.4 |
| 267.8 | A | 0.2 | 19.5 | 12.5 | 0.0 | 4.8 | 0.0 |
| 271.4 | B | 0.0 | 0.0 | 0.0 | 5.9 | 0.0 | 0.6 |
| 285.0 | A | 0.5 | 3.5 | 1.9 | 0.0 | 1.4 | 0.0 |
| 294.6 | A | 5.7 | 0.8 | 0.8 | 0.0 | 0.1 | 0.0 |
| 299.4 | B | 0.0 | 0.0 | 0.0 | 0.4 | 0.0 | 1.7 |
| 310.3 | B | 0.0 | 0.0 | 0.0 | 5.1 | 0.0 | 0.4 |
| 329.7 | A | 40.7 | 8.9 | 20.9 | 0.0 | 0.0 | 0.0 |
| 338.9 | B | 0.0 | 0.0 | 0.0 | 6.8 | 0.0 | 7.8 |
| 356.9 | A | 3.2 | 7.9 | 21.4 | 0.0 | 6.2 | 0.0 |
| 370.5 | B | 0.0 | 0.0 | 0.0 | 0.7 | 0.0 | 0.3 |
| 388.8 | A | 6.3 | 5.5 | 0.6 | 0.0 | 0.0 | 0.0 |
| 402.2 | A | 8.4 | 1.6 | 0.3 | 0.0 | 0.5 | 0.0 |
| 402.6 | B | 0.0 | 0.0 | 0.0 | 0.1 | 0.0 | 0.9 |
| 415.6 | B | 0.0 | 0.0 | 0.0 | 3.6 | 0.0 | 0.5 |
| 420.1 | A | 6.3 | 0.9 | 1.3 | 0.0 | 0.3 | 0.0 |
| 451.1 | A | 0.2 | 0.2 | 0.1 | 0.0 | 0.5 | 0.0 |
| 465.0 | B | 0.0 | 0.0 | 0.0 | 0.0 | 0.0 | 0.0 |
| 486.8 | B | 0.0 | 0.0 | 0.0 | 0.0 | 0.0 | 0.1 |
| 489.7 | A | 0.0 | 2.5 | 1.8 | 0.0 | 2.8 | 0.0 |
| 490.0 | B | 0.0 | 0.0 | 0.0 | 5.6 | 0.0 | 6.0 |
| 493.7 | A | 0.0 | 3.2 | 5.4 | 0.0 | 4.0 | 0.0 |
| 512.7 | B | 0.0 | 0.0 | 0.0 | 0.1 | 0.0 | 0.1 |
| 523.4 | A | 1.2 | 0.1 | 5.2 | 0.0 | 0.6 | 0.0 |
| 574.4 | B | 0.0 | 0.0 | 0.0 | 0.1 | 0.0 | 0.0 |
| 590.1 | B | 0.0 | 0.0 | 0.0 | 0.0 | 0.0 | 0.9 |
| 613.3 | A | 82.5 | 80.4 | 100.0 | 0.0 | 0.1 | 0.0 |
| 622.6 | A | 7.0 | 7.5 | 9.7 | 0.0 | 0.5 | 0.0 |
| 659.8 | A | 18.2 | 27.3 | 21.5 | 0.0 | 0.0 | 0.0 |
| 717.3 | B | 0.0 | 0.0 | 0.0 | 0.0 | 0.0 | 0.0 |
| 737.3 | B | 0.0 | 0.0 | 0.0 | 0.0 | 0.0 | 0.0 |
| 786.8 | A | 0.0 | 0.0 | 0.1 | 0.0 | 0.0 | 0.0 |

The polar modes' values are for transverse waves, and a geometry that makes a longitudinal or an oblique wave would shift them.

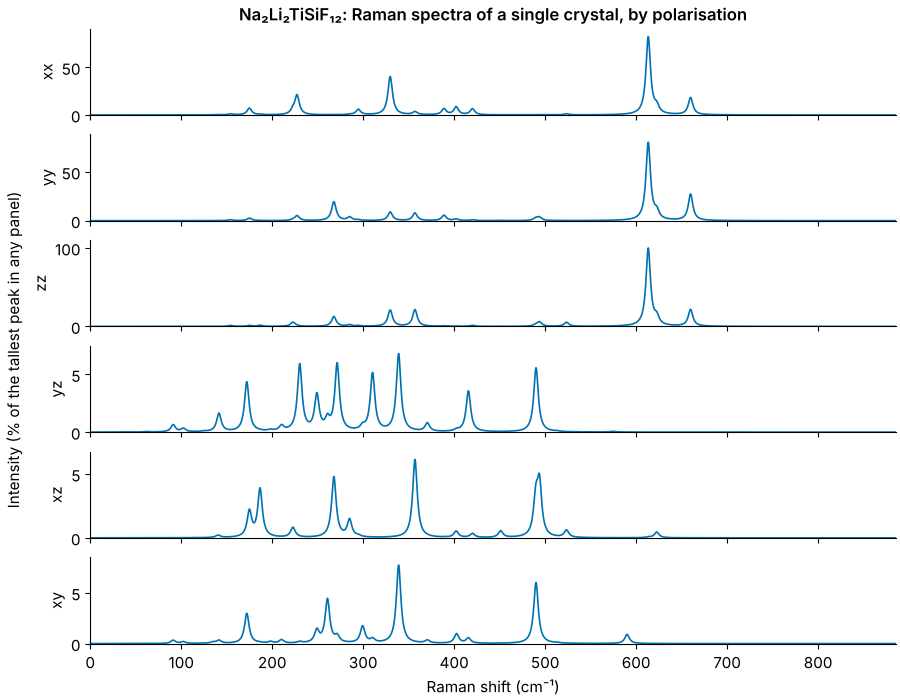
The Raman spectra of a single crystal of ordering S20 (P2) at 532 nm and 300 K, with resonance left out. Each panel's two letters are the Cartesian axes along which the incoming and the scattered light are polarised, and each has its own scale. Lines are drawn 6 cm⁻¹ wide.

## Isotope shifts of the vibrations: polymorph F3 of Na2Li2TiSiF12

### Ordering S20 (P2)

It stands for 72% of the polymorph at 300 K. Its modes are its own, so what follows isn't averaged with other orderings.

The modes are from r²SCAN+rVV10, in our DFT code.

Changing an isotope changes the masses and leaves the force constants alone, so the shifts show which atoms each line belongs to. The dynamical matrix was built again from the force constants that were calculated for the vibrations at Γ, with each of the elements below in turn given another mass, and modes were paired by the overlap of their eigenvectors. A star marks a pair whose squared overlap is under 0.7, where the new mass mixes neighbouring modes and the shift means little. The masses are physical constants.

| Element | Usual mass (amu) | Substituted mass (amu) |
| --- | --- | --- |
| Li | 6.940 | 6.015 |
| Si | 28.085 | 29.974 |
| Ti | 47.867 | 49.945 |

| cm⁻¹ | Symmetry | Li's share (%), and shift with ⁶Li (cm⁻¹) | Si's share (%), and shift with ³⁰Si (cm⁻¹) | Ti's share (%), and shift with ⁵⁰Ti (cm⁻¹) |
| --- | --- | --- | --- | --- |
| 61.2 | B | 2, 0.07 | 8, -0.16 | 11, -0.15 |
| 91.1 | B | 4, 0.25 | 2, -0.08 | 5, -0.11 |
| 102.3 | B | 3, 0.19 | 7, -0.24 | 12, -0.25 |
| 124.7 | B | 2, 0.14 | 0, -0.01 | 0, -0.01 |
| 129.3 | A | 0, 0.00 | 2, -0.07 | 1, -0.04 |
| 135.0 | B | 0, 0.02 | 0, -0.01 | 0, -0.01 |
| 140.4 | A | 0, 0.00 | 2, -0.11 | 6, -0.17 |
| 141.5 | B | 2, 0.23 | 2, -0.10 | 6, -0.17 |
| 154.2 | A | 1, 0.11 | 6, -0.30 | 11, -0.35 |
| 172.1 | B | 5, 0.48 | 0, -0.01 | 1, -0.03 |
| 174.9 | A | 1, 0.06 | 2, -0.13 | 2, -0.09 |
| 185.3 | B | 6, 0.65 | 0, 0.00 | 2, -0.07 |
| 186.6 | A | 0, 0.01 | 0, 0.00 | 1, -0.03 |
| 198.2 | B | 2, 0.27 | 1, -0.09 | 0, 0.00 |
| 210.2 | B | 33, 4.46 | 1, -0.10 | 17, -0.76 |
| 222.7 | A | 0, 0.05 | 1, -0.05 | 1, -0.03 |
| 227.3 | A | 1, 0.11 | 0, 0.00 | 1, -0.05 |
| 230.3 | B | 4, 0.69 | 2, -0.12 | 6, -0.32 |
| 249.1 | B | 4, 0.52 | 1, -0.06 | 8, -0.41 |
| 260.7 | B | 27, 3.91 | 0, -0.02 | 4, -0.24 |
| 267.8 | A | 4, 0.66 | 0, -0.02 | 8, -0.43 |
| 271.4 | B | 15, 2.61 | 1, -0.09 | 2, -0.12 |
| 285.0 | A | 0, 0.06 | 0, -0.01 | 1, -0.05 |
| 294.6 | A | 0, 0.05 | 0, 0.00 | 0, -0.03 |
| 299.4 | B | 42, 10.91 | 2, -0.16 | 1, -0.09 |
| 310.3 | B | 37, 8.53 | 1, -0.12 | 4, -0.25 |
| 329.7 | A | 5, 1.06 | 0, -0.03 | 1, -0.10 |
| 338.9 | B | 9, 2.72 | 0, -0.01 | 11, -0.83 |
| 356.9 | A | 2, 0.31 | 1, -0.11 | 9, -0.66 |
| 370.5 | B | 52, 11.29 | 4, -0.44 | 0, -0.02 |
| 388.8 | A | 35, 6.25 | 2, -0.26 | 0, -0.01 |
| 402.2 | A | 61, 14.99* | 0, 0.00 | 0, -0.01 |
| 402.6 | B | 79, 24.44* | 0, -0.04 | 0, -0.03 |
| 415.6 | B | 25, 8.05* | 1, -0.08 | 0, -0.01 |
| 420.1 | A | 6, 6.38* | 0, -0.04 | 0, -0.01 |
| 451.1 | A | 38, 11.75 | 0, -0.01 | 0, -0.04 |
| 465.0 | B | 4, 1.62 | 16, -2.43 | 1, -0.05 |
| 486.8 | B | 6, 2.09 | 6, -1.13 | 1, -0.09 |
| 489.7 | A | 8, 3.93 | 5, -1.13 | 0, -0.01 |
| 490.0 | B | 7, 3.89 | 0, -0.01 | 1, -0.06 |
| 493.7 | A | 2, 0.92 | 8, -1.11 | 1, -0.14 |
| 512.7 | B | 4, 1.90 | 10, -1.68 | 1, -0.06 |
| 523.4 | A | 22, 10.89 | 2, -0.25 | 0, -0.05 |
| 574.4 | B | 4, 1.97 | 0, -0.09 | 39, -4.65 |
| 590.1 | B | 10, 4.82 | 0, -0.03 | 39, -4.79 |
| 613.3 | A | 1, 0.58 | 0, -0.05 | 3, -0.67 |
| 622.6 | A | 5, 2.47 | 5, -1.04 | 34, -4.12 |
| 659.8 | A | 1, 0.64 | 0, -0.02 | 0, 0.00 |
| 717.3 | B | 2, 1.02 | 58, -13.16 | 1, -0.08 |
| 737.3 | B | 4, 2.15 | 60, -13.85 | 0, -0.06 |
| 786.8 | A | 2, 1.51 | 56, -13.74 | 6, -0.93 |

For a small change of mass, or a mode that the element dominates, and unless the mode mixes with a near one of its own symmetry, a shift is close to ω[√(1 − s(1 − m/m′)) − 1], where m and m′ are the two masses and s is the element's share of the kinetic energy. That is exact for a diatomic molecule, and for any mode to first order in the change of mass. For the mode at 737 cm⁻¹ (B) with ³⁰Si that is 737.3 × [√(1 − 0.597 × 0.0630) − 1] = -14.00 cm⁻¹, against -13.85 from the whole matrix. The shifts are harmonic, and leave out the change of volume and the disorder of a mixture of isotopes.

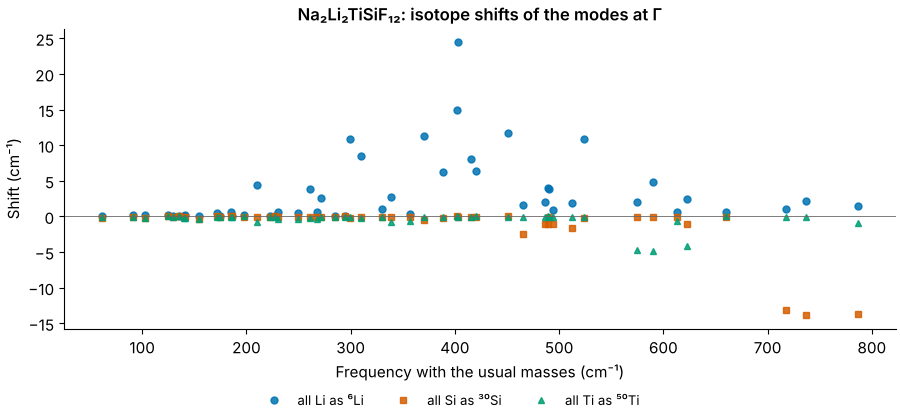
How far each real mode at Γ of ordering S20 (P2) moves when all atoms of one element are given another isotope's mass.

## The linear electro-optic effect: polymorph F3 of Na2Li2TiSiF12

### Ordering S20 (P2)

It stands for 72% of the polymorph at 300 K. Its modes are its own, so what follows isn't averaged with other orderings.

The modes are from r²SCAN+rVV10, and the response to a field from r²SCAN, in our DFT code.

A field changes the inverse of ε∞ by r times the field, which is the linear electro-optic effect. In a field too fast for the crystal to change its shape, r has two parts. The electrons' is −4d/n⁴ along a principal axis, from the second-harmonic tensor d that was calculated with the piezoelectricity. In pm/V, with the light's pairs xx, yy, zz, yz, xz and xy as rows and the field along x, y and z as columns, it is:

```
 0.000  -0.015   0.000
 0.000  -0.153   0.000
 0.000   0.178   0.000
 0.005   0.000   0.179
 0.000   0.006   0.000
-0.015   0.000   0.006
```

The ions' part comes from modes that both carry a dipole p and have a Raman tensor R. A field E moves the mode by p·E/ω², which changes ε∞ by 4πR/V times that. The dipoles and tensors are those calculated for the infrared and Raman spectra. Each mode gives the following to r₄₃, the largest entry of the whole, and to its own largest entry, in pm/V:

| cm⁻¹ | Symmetry | Size of p (e/√amu) | Size of R (Å²/√amu) | To r₄₃ | Its largest |
| --- | --- | --- | --- | --- | --- |
| 61.2 | B | 0.0087 | 0.006 | -0.0026 | 0.0026 |
| 91.1 | B | 0.0172 | 0.033 | -0.0126 | 0.0126 |
| 102.3 | B | 0.0226 | 0.025 | 0.0114 | 0.0114 |
| 124.7 | B | 0.2553 | 0.011 | 0.0009 | 0.0430 |
| 129.3 | A | 0.1276 | 0.014 | 0.0000 | 0.0459 |
| 135.0 | B | 0.1484 | 0.017 | -0.0001 | 0.0406 |
| 140.4 | A | 0.0665 | 0.030 | 0.0000 | 0.0289 |
| 141.5 | B | 0.0429 | 0.069 | -0.0280 | 0.0280 |
| 154.2 | A | 0.0849 | 0.069 | 0.0000 | 0.0607 |
| 172.1 | B | 0.2625 | 0.160 | 0.3087 | 0.3087 |
| 174.9 | A | 0.0758 | 0.163 | 0.0000 | 0.1199 |
| 185.3 | B | 0.1683 | 0.015 | -0.0095 | 0.0162 |
| 186.6 | A | 0.3345 | 0.139 | 0.0000 | 0.3462 |
| 198.2 | B | 0.2118 | 0.035 | -0.0335 | 0.0405 |
| 210.2 | B | 0.1984 | 0.063 | 0.0009 | 0.0605 |
| 222.7 | A | 0.1789 | 0.173 | 0.0000 | 0.1722 |
| 227.3 | A | 0.0007 | 0.266 | 0.0000 | 0.0013 |
| 230.3 | B | 0.1209 | 0.183 | -0.0933 | 0.0933 |
| 249.1 | B | 0.3353 | 0.166 | 0.0622 | 0.2065 |
| 260.7 | B | 0.2336 | 0.189 | 0.0646 | 0.1468 |
| 267.8 | A | 0.1799 | 0.385 | 0.0000 | 0.2669 |
| 271.4 | B | 0.1781 | 0.217 | 0.1167 | 0.1167 |
| 285.0 | A | 0.0940 | 0.184 | 0.0000 | 0.0550 |
| 294.6 | A | 0.0561 | 0.175 | 0.0000 | 0.0426 |
| 299.4 | B | 0.1331 | 0.131 | -0.0052 | 0.0507 |
| 310.3 | B | 0.1768 | 0.220 | -0.0546 | 0.0960 |
| 329.7 | A | 0.1240 | 0.585 | 0.0000 | 0.2180 |
| 338.9 | B | 0.3184 | 0.384 | -0.1990 | 0.2214 |
| 356.9 | A | 0.3454 | 0.494 | 0.0000 | 0.3700 |
| 370.5 | B | 0.3797 | 0.108 | 0.0717 | 0.0717 |
| 388.8 | A | 0.4834 | 0.277 | 0.0000 | 0.2715 |
| 402.2 | A | 0.6033 | 0.270 | 0.0000 | 0.3735 |
| 402.6 | B | 0.7128 | 0.119 | 0.0537 | 0.1434 |
| 415.6 | B | 0.1128 | 0.236 | -0.0407 | 0.0407 |
| 420.1 | A | 0.1549 | 0.251 | 0.0000 | 0.0787 |
| 451.1 | A | 0.0374 | 0.109 | 0.0000 | 0.0047 |
| 465.0 | B | 0.1750 | 0.009 | -0.0001 | 0.0020 |
| 486.8 | B | 0.2043 | 0.043 | 0.0003 | 0.0094 |
| 489.7 | A | 0.0737 | 0.290 | 0.0000 | 0.0196 |
| 490.0 | B | 0.3165 | 0.445 | 0.1160 | 0.1245 |
| 493.7 | A | 0.4070 | 0.380 | 0.0000 | 0.1433 |
| 512.7 | B | 0.2227 | 0.043 | 0.0071 | 0.0074 |
| 523.4 | A | 0.0884 | 0.265 | 0.0000 | 0.0283 |
| 574.4 | B | 0.7506 | 0.037 | 0.0068 | 0.0227 |
| 590.1 | B | 0.7201 | 0.141 | 0.0021 | 0.0820 |
| 613.3 | A | 0.2174 | 1.734 | 0.0000 | 0.2466 |
| 622.6 | A | 0.8118 | 0.542 | 0.0000 | 0.2814 |
| 659.8 | A | 0.0410 | 0.918 | 0.0000 | 0.0223 |
| 717.3 | B | 0.8154 | 0.027 | -0.0025 | 0.0094 |
| 737.3 | B | 0.6478 | 0.012 | -0.0036 | 0.0036 |
| 786.8 | A | 0.4885 | 0.035 | 0.0000 | 0.0107 |

Together with the electrons' part, the tensor at zero strain is:

```
 0.000  -0.025   0.000
 0.000  -0.391   0.000
 0.000   0.497   0.000
 0.035   0.000   0.517
 0.000   0.163   0.000
-0.009   0.000  -0.151
```

So r₄₃ is 0.179 from the electrons plus 0.338 from the ions, or 0.517 pm/V. The bound on d gives an error of 0.004, an error of 0.0597 Å² in each atom's Raman slopes 0.091, the tests of the frequencies 0.001 and the error of ε∞ 0.000, which is 0.091 in quadrature. A slow field also strains the crystal, which adds a part that isn't included. The light's frequency is taken as zero.

The error bars are numerical, and rounded up. They leave out the functional's own error, which is usually the larger, and all effects of temperature.

## Thermal expansion and heat capacity of polymorph F3

The phonons here are calculated in the learned interatomic potential that was used for the structure search.

A harmonic crystal doesn't expand. A real one does because its frequencies change with strain, so that straining it can lower the phonons' free energy at the cost of some elastic energy. Two routes are taken. The first expands to first order about the static structure, which gives every direction. The second finds the least of the free energy over several volumes, which also gives the bulk modulus against temperature, but it keeps the static shape of the cell at each volume. Neither includes the change of frequency that the phonons' own amplitudes bring.

Polymorph F3 is an ensemble of orderings. The values are for ordering S20 (P2, 18 atoms) and ordering F3-3 (C2, 18 atoms), which stand for 72% and 28% of its weight at 300 K, each for itself and for any uncalculated orderings that are assigned to it. Its values are their averages with those weights, scaled to add up to one, at every temperature, and a spread is their weighted standard deviation. Each is a periodic ordering, so disorder within a crystal isn't included.

### Ordering S20

The ordering (P2, 18 atoms) was taken from DFT and relaxed again in the learned potential, since phonons need a structure at rest in the forces that are used. Its volume went from 11.357 to 11.538 Å³ per atom, a change of 1.6%, and the furthest that an atom moved within the cell was 0.022 Å. The conventional cell is then a = 4.812, b = 8.653 and c = 4.988 Å, with α = 90.0°, β = 90.0° and γ = 90.0°.

The force constants come from moving each of the 18 atoms of the primitive cell by ±0.02 Å along three axes, in a supercell of 504 atoms whose shortest repeat is 19.6 Å. On a mesh of 12×12×6 wave vectors, which avoids Γ, the frequencies reach 24.88 THz and average 10.11 THz. As interpolated, the lowest is imaginary, at 0.90i THz, and the 0.05% of the modes that are imaginary or under 0.1 THz are left out of every sum.

The softest interpolated modes were calculated again in supercells that hold their wave vectors, which are given in the conventional cell's reciprocal axes.

| q | Atoms in the supercell | Lowest mode as interpolated (THz) | Calculated directly (THz) |
| --- | --- | --- | --- |
| (−1/2, 0, 0) | 36 | 1.13i | 1.96 |

The mesh's modes are spread as follows, per atom of the crystal. Each mode is divided among the elements by their shares of its kinetic energy.

| Frequency (THz) | All | Li | F | Na | Si | Ti |
| --- | --- | --- | --- | --- | --- | --- |
| 0.00 to 0.83 | 0.0049 | 0.0002 | 0.0032 | 0.0005 | 0.0004 | 0.0007 |
| 0.83 to 1.66 | 0.0292 | 0.0010 | 0.0194 | 0.0025 | 0.0021 | 0.0041 |
| 1.66 to 2.49 | 0.1328 | 0.0042 | 0.0912 | 0.0105 | 0.0091 | 0.0177 |
| 2.49 to 3.32 | 0.1516 | 0.0047 | 0.1103 | 0.0148 | 0.0082 | 0.0137 |
| 3.32 to 4.15 | 0.2722 | 0.0034 | 0.2122 | 0.0347 | 0.0081 | 0.0139 |
| 4.15 to 4.98 | 0.1030 | 0.0018 | 0.0671 | 0.0268 | 0.0029 | 0.0044 |
| 4.98 to 5.81 | 0.2364 | 0.0057 | 0.1075 | 0.1175 | 0.0024 | 0.0032 |
| 5.81 to 6.63 | 0.1879 | 0.0077 | 0.0967 | 0.0791 | 0.0012 | 0.0031 |
| 6.63 to 7.46 | 0.0860 | 0.0167 | 0.0341 | 0.0301 | 0.0006 | 0.0044 |
| 7.46 to 8.29 | 0.1393 | 0.0413 | 0.0859 | 0.0045 | 0.0011 | 0.0064 |
| 8.29 to 9.12 | 0.2178 | 0.0230 | 0.1836 | 0.0036 | 0.0006 | 0.0071 |
| 9.12 to 9.95 | 0.0934 | 0.0129 | 0.0746 | 0.0016 | 0.0004 | 0.0038 |
| 9.95 to 10.78 | 0.1082 | 0.0197 | 0.0790 | 0.0020 | 0.0013 | 0.0061 |
| 10.78 to 11.61 | 0.0956 | 0.0353 | 0.0536 | 0.0011 | 0.0016 | 0.0038 |
| 11.61 to 12.44 | 0.1310 | 0.0636 | 0.0647 | 0.0009 | 0.0009 | 0.0009 |
| 12.44 to 13.27 | 0.1465 | 0.0432 | 0.1017 | 0.0004 | 0.0008 | 0.0004 |
| 13.27 to 14.10 | 0.0294 | 0.0126 | 0.0162 | 0.0002 | 0.0003 | 0.0002 |
| 14.10 to 14.93 | 0.1461 | 0.0048 | 0.1276 | 0.0005 | 0.0124 | 0.0008 |
| 14.93 to 15.76 | 0.1615 | 0.0109 | 0.1435 | 0.0004 | 0.0056 | 0.0011 |
| 15.76 to 16.59 | 0.0813 | 0.0054 | 0.0713 | 0.0002 | 0.0038 | 0.0006 |
| 16.59 to 17.42 | 0.0081 | 0.0004 | 0.0047 | 0.0000 | 0.0000 | 0.0030 |
| 17.42 to 18.24 | 0.0385 | 0.0024 | 0.0207 | 0.0001 | 0.0001 | 0.0152 |
| 18.24 to 19.07 | 0.1089 | 0.0041 | 0.0806 | 0.0003 | 0.0006 | 0.0232 |
| 19.07 to 19.90 | 0.0489 | 0.0027 | 0.0258 | 0.0002 | 0.0014 | 0.0187 |
| 19.90 to 20.73 | 0.0724 | 0.0016 | 0.0629 | 0.0002 | 0.0007 | 0.0071 |
| 20.73 to 21.56 | 0.0010 | 0.0000 | 0.0005 | 0.0000 | 0.0000 | 0.0004 |
| 21.56 to 22.39 | 0.0189 | 0.0003 | 0.0074 | 0.0000 | 0.0111 | 0.0001 |
| 22.39 to 23.22 | 0.0592 | 0.0013 | 0.0215 | 0.0001 | 0.0359 | 0.0004 |
| 23.22 to 24.05 | 0.0532 | 0.0013 | 0.0189 | 0.0001 | 0.0318 | 0.0011 |
| 24.05 to 24.88 | 0.0354 | 0.0009 | 0.0125 | 0.0001 | 0.0210 | 0.0009 |

#### Heat capacity and entropy

With x = hν/kT, a mode adds k·x²eˣ/(eˣ − 1)² to the heat capacity, k[x/(eˣ − 1) − ln(1 − e⁻ˣ)] to the entropy, and hν/2 + kT ln(1 − e⁻ˣ) to the free energy. These are averaged over the mesh, and given per atom. The mean square frequency is 138.08 THz², which corresponds to a Debye temperature of (h/k)·√(5⟨ν²⟩/3) = 728 K.

| T (K) | Free energy (meV) | Energy (meV) | Entropy (k) | Cv (k) | Cv (J/(g K)) |
| --- | --- | --- | --- | --- | --- |
| 0 | 62.71 | 62.71 | 0.0000 | 0.0000 | 0.0000 |
| 30 | 62.68 | 62.81 | 0.0529 | 0.1441 | 0.0593 |
| 40 | 62.61 | 62.99 | 0.1109 | 0.2679 | 0.1102 |
| 50 | 62.48 | 63.28 | 0.1850 | 0.4023 | 0.1655 |
| 75 | 61.85 | 64.51 | 0.4118 | 0.7353 | 0.3025 |
| 100 | 60.69 | 66.42 | 0.6656 | 1.0376 | 0.4269 |
| 125 | 58.97 | 68.95 | 0.9264 | 1.3042 | 0.5365 |
| 150 | 56.70 | 72.02 | 1.1852 | 1.5356 | 0.6317 |
| 200 | 50.51 | 79.47 | 1.6801 | 1.9027 | 0.7827 |
| 250 | 42.28 | 88.26 | 2.1345 | 2.1656 | 0.8909 |
| 300 | 32.18 | 98.02 | 2.5469 | 2.3532 | 0.9681 |
| 350 | 20.39 | 108.47 | 2.9204 | 2.4884 | 1.0237 |
| 400 | 7.06 | 119.41 | 3.2594 | 2.5876 | 1.0645 |
| 450 | −7.66 | 130.73 | 3.5687 | 2.6617 | 1.0950 |
| 500 | −23.65 | 142.33 | 3.8522 | 2.7181 | 1.1182 |
| 600 | −59.07 | 166.11 | 4.3553 | 2.7965 | 1.1505 |
| 700 | −98.52 | 190.44 | 4.7904 | 2.8467 | 1.1711 |
| 800 | −141.48 | 215.13 | 5.1728 | 2.8805 | 1.1850 |
| 900 | −187.55 | 240.06 | 5.5136 | 2.9042 | 1.1948 |
| 1000 | −236.41 | 265.16 | 5.8205 | 2.9216 | 1.2019 |

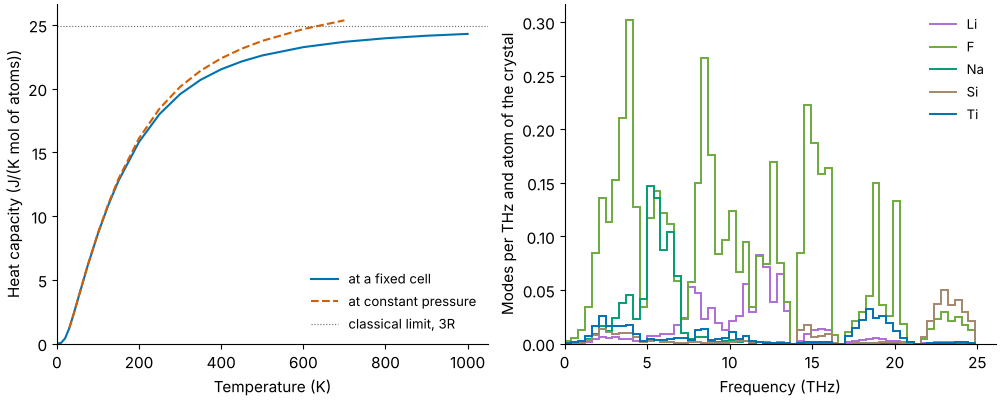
The lattice's heat capacity in ordering S20 (left), and the density of the phonons from which it comes, divided among the elements by their shares of each mode's kinetic energy (right). The curve at constant pressure ends before the strain from warming passes 1.7% in the mean or 3% in one direction.

#### Stiffness

The cell was strained by ±0.6% in each of the six Voigt directions, with shears as engineering strains, and its atoms were relaxed each time. x, y and z are the Cartesian axes in which the conventional cell's unit vectors are a = (1.000, 0.000, 0.000), b = (0.000, 1.000, 0.000), c = (0.000, 0.000, 1.000). Stresses are in GPa, and positive in tension.

| Strain | xx | yy | zz | yz | xz | xy | Energy (meV/atom) | Largest shift (Å) |
| --- | --- | --- | --- | --- | --- | --- | --- | --- |
| +xx | 0.306 | 0.130 | 0.130 | 0.000 | −0.002 | 0.000 | 0.066 | 0.005 |
| −xx | −0.320 | −0.138 | −0.138 | 0.000 | 0.002 | 0.000 | 0.069 | 0.005 |
| +yy | 0.130 | 0.503 | 0.192 | 0.000 | −0.040 | 0.000 | 0.109 | 0.006 |
| −yy | −0.138 | −0.524 | −0.201 | 0.000 | 0.042 | 0.000 | 0.112 | 0.006 |
| +zz | 0.130 | 0.192 | 0.508 | 0.000 | 0.037 | 0.000 | 0.111 | 0.007 |
| −zz | −0.138 | −0.201 | −0.528 | 0.000 | −0.043 | 0.000 | 0.113 | 0.007 |
| +yz | −0.001 | −0.001 | −0.001 | 0.160 | 0.000 | −0.041 | 0.034 | 0.005 |
| −yz | −0.001 | −0.001 | −0.001 | −0.160 | 0.000 | 0.041 | 0.035 | 0.005 |
| +xz | −0.005 | −0.042 | 0.038 | 0.000 | 0.129 | 0.000 | 0.028 | 0.005 |
| −xz | −0.001 | 0.040 | −0.042 | 0.000 | −0.133 | 0.000 | 0.029 | 0.005 |
| +xy | −0.003 | −0.003 | −0.001 | −0.041 | 0.001 | 0.129 | 0.028 | 0.005 |
| −xy | −0.003 | −0.003 | −0.001 | 0.041 | 0.001 | −0.129 | 0.028 | 0.005 |

Each column of the stiffness is the difference between two such stresses over 0.012. So C₁₁ = (0.306 − (−0.320))/0.012 = 52.2 GPa. Making the matrix symmetric and giving it the relaxed structure's symmetry changes no entry by more than 0.1 GPa.

| C (GPa) | xx | yy | zz | yz | xz | xy |
| --- | --- | --- | --- | --- | --- | --- |
| xx | 52.2 | 22.3 | 22.3 | 0.0 | −0.3 | 0.0 |
| yy | 22.3 | 85.5 | 32.7 | 0.0 | −6.8 | 0.0 |
| zz | 22.3 | 32.7 | 86.4 | 0.0 | 6.6 | 0.0 |
| yz | 0.0 | 0.0 | 0.0 | 26.6 | 0.0 | −6.9 |
| xz | −0.3 | −6.8 | 6.6 | 0.0 | 21.8 | 0.0 |
| xy | 0.0 | 0.0 | 0.0 | −6.9 | 0.0 | 21.5 |

Its least eigenvalue is 16.7 GPa, so it resists every strain. Its inverse is the compliance S, and one over the sum of S's upper left nine entries is the static bulk modulus under even pressure, 38.8 GPa.

#### Grüneisen parameters

The force constants were calculated again in each of the twelve strained cells. A mode with eigenvector e and angular frequency ω then has γᵢ = −⟨e|∂D/∂εᵢ|e⟩/(2ω²) = −∂ln ω/∂εᵢ, where D is the dynamical matrix, and its volume parameter is the mean of γ along x, y and z. The optical modes at Γ are these. Each tensor is given the relaxed structure's symmetry, since a supercell can have less. Modes within 0.005 THz share their mean. No separate long-range electric term is added to the phonons, so the splitting of longitudinal from transverse optical modes is missing at Γ and rough near it.

| Mode | THz | Mostly | γ xx | γ yy | γ zz | γ volume |
| --- | --- | --- | --- | --- | --- | --- |
| 4 | 1.92 | F 77% | −1.04 | −1.93 | 0.75 | −0.74 |
| 5 | 2.75 | F 81% | 0.38 | 1.53 | −0.81 | 0.37 |
| 6 | 3.03 | F 64% | 0.54 | 1.44 | 1.51 | 1.16 |
| 7 | 3.82 | F 92% | 0.34 | 0.90 | 2.45 | 1.23 |
| 8 | 3.84 | F 77% | −1.01 | 1.20 | 0.89 | 0.36 |
| 9 | 3.95 | F 88% | 1.00 | 2.18 | 1.00 | 1.39 |
| 10 | 4.02 | F 82% | 1.78 | 3.24 | 2.27 | 2.43 |
| 11 | 4.14 | F 88% | 1.01 | 1.42 | 1.67 | 1.37 |
| 12 | 4.55 | F 60% | 1.10 | 1.93 | 1.66 | 1.57 |
| 13 | 5.10 | Na 51% | 2.14 | 2.80 | 0.91 | 1.95 |
| 14 | 5.13 | F 50% | 2.24 | 0.98 | 2.04 | 1.75 |
| 15 | 5.25 | Na 79% | 2.87 | 3.71 | 0.84 | 2.47 |
| 16 | 5.44 | Na 57% | 2.68 | 2.14 | 1.25 | 2.02 |
| 17 | 5.60 | F 51% | 2.35 | 1.32 | 3.49 | 2.39 |
| 18 | 6.24 | Na 34% | 0.96 | 1.74 | 1.47 | 1.39 |
| 19 | 6.43 | F 80% | 1.84 | 2.22 | 2.14 | 2.07 |
| 20 | 6.57 | Na 39% | 2.32 | 1.99 | 3.28 | 2.53 |
| 21 | 6.67 | F 76% | 1.83 | 1.29 | 1.24 | 1.46 |
| 22 | 7.02 | Na 56% | 2.85 | 2.75 | 3.97 | 3.19 |
| 23 | 7.66 | Li 55% | 0.52 | 2.42 | 1.44 | 1.46 |
| 24 | 8.09 | F 77% | 0.50 | 1.13 | 1.10 | 0.91 |
| 25 | 8.26 | F 87% | 0.27 | 0.09 | 0.71 | 0.36 |
| 26 | 8.62 | F 96% | 0.29 | 0.65 | 0.93 | 0.62 |
| 27 | 8.83 | F 74% | 0.36 | 2.03 | 1.70 | 1.36 |
| 28 | 8.91 | F 98% | 0.55 | 0.40 | 0.44 | 0.46 |
| 29 | 9.15 | F 65% | 0.16 | 2.49 | 1.43 | 1.36 |
| 30 | 10.04 | F 93% | 0.49 | 0.59 | 0.80 | 0.63 |
| 31 | 10.10 | F 75% | 0.78 | 0.60 | 2.28 | 1.22 |
| 32 | 10.67 | F 78% | 0.84 | 1.76 | 1.15 | 1.25 |
| 33 | 11.00 | Li 64% | 0.33 | 1.19 | 3.13 | 1.55 |
| 34 | 11.66 | Li 54% | 0.34 | 1.92 | 1.02 | 1.09 |
| 35 | 11.86 | Li 73% | 0.45 | 1.53 | 2.64 | 1.54 |
| 36 | 11.93 | F 53% | 0.40 | 1.99 | 1.09 | 1.16 |
| 37 | 12.50 | F 85% | 0.27 | 0.87 | 1.29 | 0.81 |
| 38 | 12.76 | F 96% | 0.24 | 0.46 | 0.72 | 0.48 |
| 39 | 13.48 | F 66% | 0.43 | 1.70 | 1.03 | 1.05 |
| 40 | 14.19 | F 80% | −0.10 | 0.46 | 0.58 | 0.31 |
| 41 | 14.84 | F 91% | 0.25 | 0.63 | 0.36 | 0.41 |
| 42 | 14.94 | F 88% | 0.30 | 0.46 | 0.45 | 0.40 |
| 43 | 14.94 | F 89% | 0.30 | 0.46 | 0.45 | 0.40 |
| 44 | 15.02 | F 89% | 0.42 | 0.25 | 0.55 | 0.41 |
| 45 | 15.61 | F 86% | 0.41 | 0.61 | 0.18 | 0.40 |
| 46 | 15.87 | F 80% | 0.40 | 0.59 | 0.69 | 0.56 |
| 47 | 17.52 | F 56% | −0.04 | 0.38 | 0.80 | 0.38 |
| 48 | 17.92 | F 51% | 0.37 | 0.63 | 0.19 | 0.39 |
| 49 | 18.90 | F 82% | 0.34 | 0.40 | 0.35 | 0.36 |
| 50 | 19.05 | F 70% | 0.34 | 0.43 | 0.34 | 0.37 |
| 51 | 20.25 | F 99% | 0.27 | 0.32 | 0.32 | 0.30 |
| 52 | 22.13 | Si 59% | 0.03 | 0.20 | 0.69 | 0.30 |
| 53 | 22.69 | Si 60% | 0.24 | 0.44 | 0.15 | 0.28 |
| 54 | 24.20 | Si 56% | 0.27 | 0.33 | 0.22 | 0.27 |

Over the whole mesh, with the branches numbered by frequency at each wave vector:

| Branch | Range (THz) | Mean γ | Its standard deviation | Heat capacity at 300 K (k) | Mostly |
| --- | --- | --- | --- | --- | --- |
| 1 | 0.90i to 2.39 | 2.57 | 13.87 | 0.966 | F 67% |
| 2 | 0.35 to 2.65 | 0.90 | 0.81 | 0.991 | F 67% |
| 3 | 0.60 to 2.89 | 0.74 | 0.48 | 0.989 | F 70% |
| 4 | 1.80 to 3.14 | 0.83 | 0.49 | 0.986 | F 72% |
| 5 | 2.41 to 3.39 | 0.92 | 0.42 | 0.981 | F 73% |
| 6 | 2.94 to 3.50 | 0.93 | 0.24 | 0.978 | F 73% |
| 7 | 3.19 to 3.89 | 1.21 | 0.25 | 0.974 | F 75% |
| 8 | 3.45 to 3.97 | 1.23 | 0.23 | 0.972 | F 78% |
| 9 | 3.61 to 4.05 | 1.30 | 0.19 | 0.970 | F 78% |
| 10 | 3.73 to 4.23 | 1.43 | 0.33 | 0.968 | F 79% |
| 11 | 3.89 to 4.44 | 1.66 | 0.25 | 0.964 | F 80% |
| 12 | 4.08 to 4.85 | 1.85 | 0.23 | 0.960 | F 75% |
| 13 | 4.58 to 5.35 | 1.85 | 0.43 | 0.949 | Na 52% |
| 14 | 4.85 to 5.43 | 2.10 | 0.40 | 0.945 | Na 55% |
| 15 | 5.15 to 5.55 | 1.95 | 0.38 | 0.941 | Na 50% |
| 16 | 5.34 to 5.74 | 2.04 | 0.32 | 0.937 | Na 50% |
| 17 | 5.53 to 5.96 | 2.13 | 0.40 | 0.932 | F 52% |
| 18 | 5.80 to 6.35 | 2.10 | 0.36 | 0.927 | F 55% |
| 19 | 6.06 to 6.46 | 2.24 | 0.47 | 0.921 | F 54% |
| 20 | 6.24 to 6.65 | 2.52 | 0.32 | 0.916 | Na 49% |
| 21 | 6.49 to 6.99 | 2.12 | 0.31 | 0.908 | Na 46% |
| 22 | 6.88 to 7.68 | 1.79 | 0.45 | 0.894 | F 41% |
| 23 | 7.66 to 8.03 | 1.47 | 0.34 | 0.878 | F 51% |
| 24 | 7.93 to 8.22 | 0.82 | 0.34 | 0.871 | F 71% |
| 25 | 8.19 to 8.51 | 0.55 | 0.12 | 0.864 | F 82% |
| 26 | 8.46 to 8.69 | 0.68 | 0.16 | 0.857 | F 91% |
| 27 | 8.54 to 8.83 | 0.90 | 0.37 | 0.853 | F 85% |
| 28 | 8.69 to 8.99 | 1.01 | 0.51 | 0.848 | F 82% |
| 29 | 8.99 to 9.67 | 1.16 | 0.28 | 0.834 | F 75% |
| 30 | 9.46 to 10.12 | 0.79 | 0.13 | 0.819 | F 85% |
| 31 | 10.12 to 10.31 | 1.33 | 0.14 | 0.804 | F 75% |
| 32 | 10.64 to 10.96 | 1.33 | 0.16 | 0.786 | F 66% |
| 33 | 10.96 to 11.22 | 0.98 | 0.24 | 0.775 | F 57% |
| 34 | 11.24 to 11.93 | 1.03 | 0.09 | 0.756 | F 49% |
| 35 | 11.83 to 12.16 | 0.95 | 0.25 | 0.743 | F 53% |
| 36 | 11.91 to 12.63 | 1.19 | 0.24 | 0.731 | F 49% |
| 37 | 12.50 to 12.75 | 0.80 | 0.11 | 0.719 | F 83% |
| 38 | 12.64 to 13.41 | 1.02 | 0.29 | 0.708 | F 63% |
| 39 | 12.98 to 13.62 | 1.19 | 0.11 | 0.696 | F 56% |
| 40 | 14.14 to 14.64 | 0.35 | 0.03 | 0.654 | F 85% |
| 41 | 14.45 to 14.84 | 0.39 | 0.02 | 0.644 | F 88% |
| 42 | 14.80 to 15.09 | 0.39 | 0.03 | 0.635 | F 90% |
| 43 | 14.93 to 15.66 | 0.47 | 0.03 | 0.624 | F 91% |
| 44 | 15.05 to 15.91 | 0.45 | 0.05 | 0.616 | F 88% |
| 45 | 15.53 to 16.17 | 0.44 | 0.02 | 0.605 | F 87% |
| 46 | 15.74 to 16.24 | 0.45 | 0.02 | 0.595 | F 87% |
| 47 | 17.02 to 18.51 | 0.40 | 0.02 | 0.527 | F 54% |
| 48 | 17.99 to 18.92 | 0.37 | 0.02 | 0.500 | F 71% |
| 49 | 18.73 to 19.58 | 0.37 | 0.02 | 0.489 | F 76% |
| 50 | 18.87 to 20.31 | 0.35 | 0.03 | 0.464 | F 59% |
| 51 | 20.21 to 20.83 | 0.31 | 0.02 | 0.444 | F 91% |
| 52 | 21.80 to 23.08 | 0.29 | 0.02 | 0.375 | Si 60% |
| 53 | 22.72 to 24.30 | 0.27 | 0.02 | 0.349 | Si 60% |
| 54 | 23.33 to 24.88 | 0.29 | 0.01 | 0.326 | Si 60% |

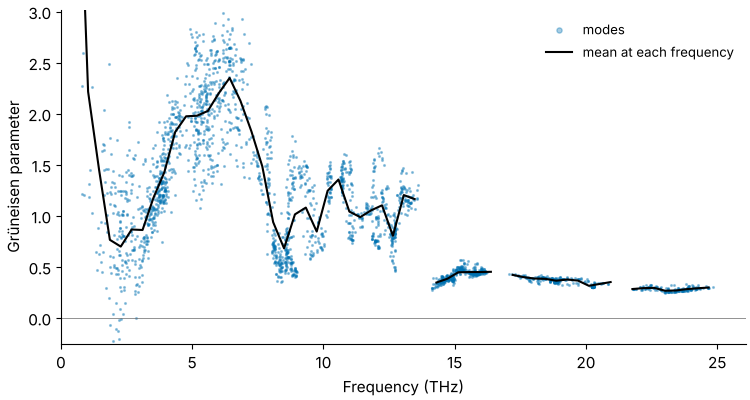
The volume Grüneisen parameters of 2,500 modes of ordering S20 picked at random from the mesh, of which 14 lie outside the plot. A positive one softens as the crystal swells. Modes with a negative one hold 0.7% of the heat capacity at 300 K.

#### Expansion to first order

Warming at a fixed cell builds up a thermal pressure, positive in compression, whose slope with temperature is Σ c·γᵢ/V over the modes, where c is a mode's heat capacity. Letting the cell yield turns that into α = S·Σ c·γ/V. At 300 K, Cv = 2.3532 k per atom and V = 11.538 Å³ per atom, so Cv/V = 2.8160 MPa/K.

| Direction | γ, weighted by heat capacity | Thermal pressure's slope (MPa/K) | α (10⁻⁶/K) |
| --- | --- | --- | --- |
| xx | 0.960 | 2.704 | 29.51 |
| yy | 1.351 | 3.805 | 27.09 |
| zz | 1.314 | 3.700 | 25.06 |
| yz | 0.000 | 0.000 | 0.00 |
| xz | −0.021 | −0.059 | −1.43 |
| xy | 0.000 | 0.000 | 0.00 |

The first three add up to a volume coefficient of 81.7×10⁻⁶/K, and the shears are engineering strains. The tensor's principal values are 25.0, 27.1, 29.6×10⁻⁶/K. Zero-point motion alone swells the static cell by 1.65% in volume. The heat capacity at constant pressure adds T·V·α·C·α, which is 0.0691 k per atom at 300 K.

| T (K) | γ = αBV/Cv | α along a (10⁻⁶/K) | along b | along c | α volume | Volume over the static one (%) | Cp (J/(K mol of atoms)) |
| --- | --- | --- | --- | --- | --- | --- | --- |
| 30 | 1.797 | 5.89 | 1.41 | 0.68 | 7.98 | 1.660 | 1.199 |
| 40 | 1.527 | 7.94 | 2.75 | 1.91 | 12.61 | 1.670 | 2.229 |
| 50 | 1.469 | 10.34 | 4.41 | 3.46 | 18.21 | 1.686 | 3.350 |
| 75 | 1.445 | 16.30 | 8.84 | 7.59 | 32.73 | 1.750 | 6.135 |
| 100 | 1.405 | 20.64 | 12.88 | 11.38 | 44.90 | 1.847 | 8.683 |
| 125 | 1.352 | 23.47 | 16.26 | 14.59 | 54.32 | 1.972 | 10.946 |
| 150 | 1.301 | 25.32 | 19.00 | 17.21 | 61.54 | 2.117 | 12.926 |
| 200 | 1.219 | 27.53 | 22.93 | 21.01 | 71.46 | 2.452 | 16.109 |
| 250 | 1.163 | 28.75 | 25.44 | 23.45 | 77.63 | 2.825 | 18.437 |
| 300 | 1.126 | 29.51 | 27.09 | 25.06 | 81.66 | 3.224 | 20.140 |
| 350 | 1.101 | 30.01 | 28.21 | 26.17 | 84.39 | 3.640 | 21.408 |
| 400 | 1.083 | 30.36 | 29.00 | 26.95 | 86.31 | 4.067 | 22.375 |
| 450 | 1.069 | 30.61 | 29.58 | 27.51 | 87.71 | 4.502 | 23.132 |
| 500 | 1.060 | 30.80 | 30.01 | 27.94 | 88.75 | 4.943 | 23.741 |
| 600 | 1.046 | 31.06 | 30.59 | 28.52 | 90.16 | 5.839 | 24.668 |
| 700 | 1.038 | 31.22 | 30.95 | 28.88 | 91.05 | 6.745 | 25.355 |

Under 30 K the mesh is too coarse for the few modes that count. By 800 K the strain from warming has passed 1.7% in the mean or 3% in one direction, and a theory of first order gives no value.

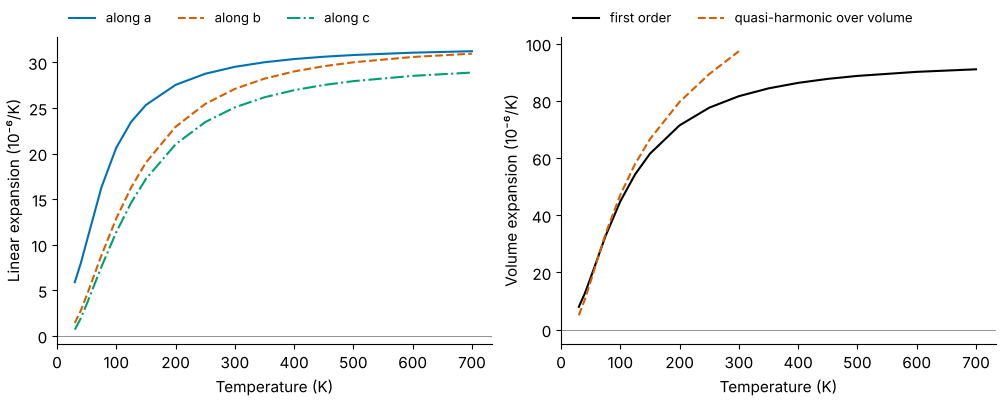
The coefficients of thermal expansion of ordering S20, along the conventional cell's axes to first order (left) and of its volume (right). The first-order curves end before the strain from warming passes 1.7% in the mean or 3% in one direction. The quasi-harmonic curve ends where its least free energy leaves the volumes in the fit, or at 1,000 K.

#### The quasi-harmonic approximation over volume

At each of these volumes the cell's shape and the atoms were relaxed in the static potential, and the phonons were calculated again. Energies are in meV per atom, the static one being measured from the static minimum.

| Change (%) | Volume (Å³/atom) | Static energy | Static pressure (GPa) | Lowest mode (THz) | Mean (THz) | Phonons' free energy at 0 K | 300 K | 600 K | 900 K | In the fit |
| --- | --- | --- | --- | --- | --- | --- | --- | --- | --- | --- |
| −3.5 | 11.134 | 1.86 | 1.534 | 0.27i | 10.384 | 64.41 | 35.23 | −53.65 | −179.65 | yes |
| −2.0 | 11.307 | 0.59 | 0.833 | 0.61i | 10.262 | 63.66 | 33.91 | −55.98 | −183.04 | yes |
| −1.0 | 11.422 | 0.14 | 0.402 | 0.76i | 10.185 | 63.18 | 33.04 | −57.55 | −185.33 | yes |
| 0.0 | 11.538 | 0.00 | 0.000 | 0.90i | 10.109 | 62.71 | 32.18 | −59.07 | −187.55 | yes |
| 1.0 | 11.653 | 0.14 | −0.375 | 0.99i | 10.036 | 62.26 | 31.36 | −60.52 | −189.66 | yes |
| 2.0 | 11.768 | 0.53 | −0.726 | 1.08i | 9.963 | 61.81 | 30.46 | −62.16 | −192.07 | yes |
| 3.5 | 11.941 | 1.58 | −1.204 | 1.22i | 9.858 | 61.16 | 29.16 | −64.51 | −195.51 | yes |
| 5.0 | 12.114 | 3.12 | −1.636 | 1.33i | 9.758 | 60.54 | 27.86 | −66.87 | −198.98 | no |
| 7.0 | 12.345 | 5.85 | −2.143 | 1.44i | 9.635 | 59.78 | 26.20 | −69.95 | −203.51 | no |
| 9.5 | 12.634 | 10.21 | −2.685 | 1.56i | 9.488 | 58.87 | 24.14 | −73.73 | −209.05 | no |

Modes that are imaginary or under 0.1 THz are left out of the sums, and take their entropy with them. So the fit uses the longest run of volumes round the static one in which a real lowest mode keeps a third of its frequency, the share that is left out changes by under 0.05%, the cell relaxed, and the results lie on smooth curves.

The static energy is fitted by a third-order Birch–Murnaghan curve, which gives the calculated pressures within 0.01 GPa, and the phonons' free energy by a parabola, which misses it at 300 K by at most 0.037 meV per atom. Their sum F is least at the equilibrium volume. There B = V·∂²F/∂V², α = (∂s/∂V)/B with s the entropy, and Cp = Cv + T·V·B·α².

| T (K) | Volume (Å³/atom) | B (GPa) | α volume (10⁻⁶/K) | The same to first order | Cp (J/(K mol of atoms)) |
| --- | --- | --- | --- | --- | --- |
| 0 | 11.7320 | 36.8 | 0.0 | 0.0 | 0.000 |
| 50 | 11.7349 | 36.7 | 16.9 | 18.2 | 3.488 |
| 75 | 11.7423 | 36.4 | 33.5 | 32.7 | 6.330 |
| 100 | 11.7542 | 36.0 | 47.2 | 44.9 | 8.897 |
| 125 | 11.7698 | 35.6 | 58.0 | 54.3 | 11.164 |
| 150 | 11.7882 | 35.1 | 66.6 | 61.5 | 13.144 |
| 200 | 11.8316 | 34.0 | 79.7 | 71.5 | 16.323 |
| 250 | 11.8819 | 32.9 | 89.4 | 77.6 | 18.655 |
| 300 | 11.9376 | 31.8 | 97.4 | 81.7 | 20.377 |

By 350 K the least free energy has left the volumes in the fit, and no value is given.

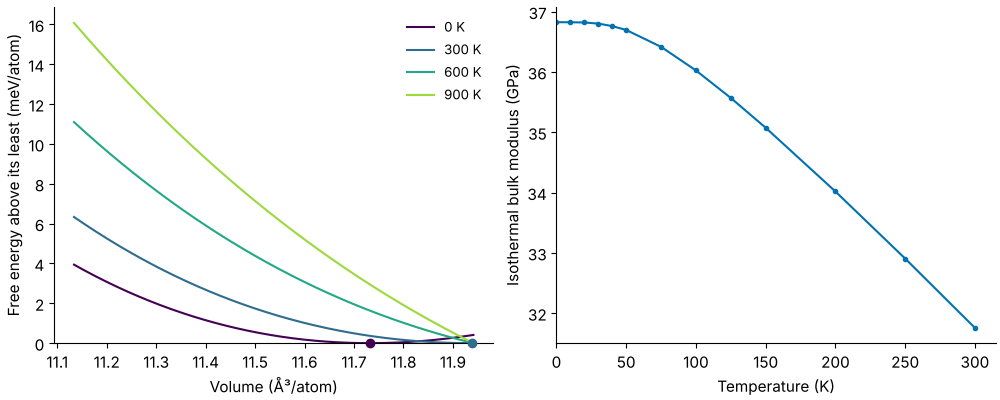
The fitted quasi-harmonic free energy of ordering S20 against volume, each curve measured from its own lowest value, with a dot on each minimum that lies inside the range (left). The bulk modulus is the curvature at the minimum (right).

#### Error bars

The first-order calculation was repeated with a supercell of 180 atoms, a mesh of 8×8×4 and strains of ±1.0%. Its lowest mode is 1.30i THz. At 300 K the two runs give the following.

| Run | α along a (10⁻⁶/K) | along b | along c | α volume | γ = αBV/Cv | Static B (GPa) | Cp (J/(K mol of atoms)) | Entropy (J/(K mol of atoms)) |
| --- | --- | --- | --- | --- | --- | --- | --- | --- |
| Main | 29.51 | 27.09 | 25.06 | 81.66 | 1.13 | 38.84 | 20.14 | 21.18 |
| Repeated | 26.17 | 25.91 | 27.39 | 79.47 | 1.10 | 38.85 | 20.10 | 21.25 |

| Value | Source | Arithmetic | Change |
| --- | --- | --- | --- |
| Volume expansion, first order (10⁻⁶/K) | supercell, mesh and strain | 79.47 − 81.66 | −2.19 |
| Volume expansion, first order (10⁻⁶/K) | the two theories | 97.38 − 81.66 | 15.72 |
| Volume expansion, quasi-harmonic over volume (10⁻⁶/K) | the two theories | 81.66 − 97.38 | −15.72 |
| Grüneisen parameter, αBV/Cv | supercell, mesh and strain | 1.10 − 1.13 | −0.03 |
| Grüneisen parameter, αBV/Cv | the two theories | 15.72 × 0.0138, which is BV/Cv in 10⁶ K | 0.22 |
| Cp (J/(K mol of atoms)) | supercell, mesh and strain | 20.10 − 20.14 | −0.04 |
| Cp (J/(K mol of atoms)) | the expansion's bar | 2 × 15.87/81.66 × 0.57, which is Cp − Cv | 0.22 |
| Vibrational entropy (J/(K mol of atoms)) | supercell, mesh and strain | 21.25 − 21.18 | 0.07 |
| Static bulk modulus (GPa) | supercell, mesh and strain | 38.85 − 38.84 | 0.01 |

A value's bar is the root of the sum of the squares of its changes, and at least one in the last place that is printed.

### Ordering F3-3

The ordering (C2, 18 atoms) was taken from DFT and relaxed again in the learned potential, since phonons need a structure at rest in the forces that are used. Its volume went from 11.353 to 11.548 Å³ per atom, a change of 1.7%, and the furthest that an atom moved within the cell was 0.024 Å. The conventional cell is then a = 10.840, b = 8.656 and c = 4.989 Å, with α = 90.0°, β = 117.4° and γ = 90.0°.

The force constants come from moving each of the 18 atoms of the primitive cell by ±0.02 Å along three axes, in a supercell of 468 atoms whose shortest repeat is 18.6 Å. On a mesh of 12×8×8 wave vectors, which avoids Γ, the frequencies reach 24.66 THz and average 10.10 THz. As interpolated, the lowest is imaginary, at 0.72i THz, and the 0.04% of the modes that are imaginary or under 0.1 THz are left out of every sum.

The softest interpolated modes were calculated again in supercells that hold their wave vectors, which are given in the conventional cell's reciprocal axes.

| q | Atoms in the supercell | Lowest mode as interpolated (THz) | Calculated directly (THz) |
| --- | --- | --- | --- |
| (0, 0, −1/5) | 90 | 0.85i | 1.23 |

The mesh's modes are spread as follows, per atom of the crystal. Each mode is divided among the elements by their shares of its kinetic energy.

| Frequency (THz) | All | Li | F | Na | Si | Ti |
| --- | --- | --- | --- | --- | --- | --- |
| 0.00 to 0.82 | 0.0048 | 0.0002 | 0.0030 | 0.0006 | 0.0004 | 0.0007 |
| 0.82 to 1.64 | 0.0311 | 0.0011 | 0.0203 | 0.0031 | 0.0022 | 0.0045 |
| 1.64 to 2.47 | 0.1328 | 0.0043 | 0.0908 | 0.0110 | 0.0092 | 0.0175 |
| 2.47 to 3.29 | 0.1534 | 0.0046 | 0.1111 | 0.0150 | 0.0087 | 0.0140 |
| 3.29 to 4.11 | 0.2671 | 0.0036 | 0.2071 | 0.0373 | 0.0074 | 0.0117 |
| 4.11 to 4.93 | 0.1363 | 0.0021 | 0.0737 | 0.0511 | 0.0034 | 0.0059 |
| 4.93 to 5.75 | 0.2137 | 0.0044 | 0.1112 | 0.0928 | 0.0025 | 0.0027 |
| 5.75 to 6.58 | 0.1440 | 0.0045 | 0.0794 | 0.0568 | 0.0005 | 0.0027 |
| 6.58 to 7.40 | 0.1246 | 0.0239 | 0.0474 | 0.0467 | 0.0008 | 0.0056 |
| 7.40 to 8.22 | 0.1241 | 0.0363 | 0.0760 | 0.0053 | 0.0011 | 0.0055 |
| 8.22 to 9.04 | 0.2227 | 0.0225 | 0.1884 | 0.0041 | 0.0006 | 0.0072 |
| 9.04 to 9.87 | 0.0859 | 0.0139 | 0.0656 | 0.0017 | 0.0005 | 0.0042 |
| 9.87 to 10.69 | 0.0807 | 0.0111 | 0.0622 | 0.0018 | 0.0006 | 0.0050 |
| 10.69 to 11.51 | 0.1270 | 0.0407 | 0.0766 | 0.0022 | 0.0022 | 0.0054 |
| 11.51 to 12.33 | 0.1243 | 0.0588 | 0.0625 | 0.0009 | 0.0009 | 0.0011 |
| 12.33 to 13.15 | 0.1379 | 0.0400 | 0.0966 | 0.0004 | 0.0007 | 0.0003 |
| 13.15 to 13.98 | 0.0553 | 0.0249 | 0.0294 | 0.0003 | 0.0004 | 0.0003 |
| 13.98 to 14.80 | 0.1136 | 0.0037 | 0.0982 | 0.0004 | 0.0108 | 0.0006 |
| 14.80 to 15.62 | 0.1784 | 0.0106 | 0.1592 | 0.0004 | 0.0071 | 0.0011 |
| 15.62 to 16.44 | 0.0969 | 0.0073 | 0.0849 | 0.0002 | 0.0038 | 0.0007 |
| 17.26 to 18.09 | 0.0286 | 0.0016 | 0.0156 | 0.0001 | 0.0001 | 0.0113 |
| 18.09 to 18.91 | 0.1027 | 0.0040 | 0.0722 | 0.0003 | 0.0008 | 0.0254 |
| 18.91 to 19.73 | 0.0693 | 0.0036 | 0.0429 | 0.0002 | 0.0017 | 0.0209 |
| 19.73 to 20.55 | 0.0757 | 0.0017 | 0.0644 | 0.0002 | 0.0008 | 0.0085 |
| 20.55 to 21.37 | 0.0014 | 0.0001 | 0.0008 | 0.0000 | 0.0001 | 0.0005 |
| 21.37 to 22.20 | 0.0017 | 0.0000 | 0.0007 | 0.0000 | 0.0011 | 0.0000 |
| 22.20 to 23.02 | 0.0673 | 0.0014 | 0.0246 | 0.0001 | 0.0407 | 0.0005 |
| 23.02 to 23.84 | 0.0495 | 0.0013 | 0.0176 | 0.0001 | 0.0294 | 0.0011 |
| 23.84 to 24.66 | 0.0482 | 0.0013 | 0.0170 | 0.0001 | 0.0283 | 0.0015 |

#### Heat capacity and entropy

With x = hν/kT, a mode adds k·x²eˣ/(eˣ − 1)² to the heat capacity, k[x/(eˣ − 1) − ln(1 − e⁻ˣ)] to the entropy, and hν/2 + kT ln(1 − e⁻ˣ) to the free energy. These are averaged over the mesh, and given per atom. The mean square frequency is 137.96 THz², which corresponds to a Debye temperature of (h/k)·√(5⟨ν²⟩/3) = 728 K.

| T (K) | Free energy (meV) | Energy (meV) | Entropy (k) | Cv (k) | Cv (J/(g K)) |
| --- | --- | --- | --- | --- | --- |
| 0 | 62.65 | 62.65 | 0.0000 | 0.0000 | 0.0000 |
| 30 | 62.61 | 62.76 | 0.0554 | 0.1490 | 0.0613 |
| 40 | 62.54 | 62.94 | 0.1150 | 0.2747 | 0.1130 |
| 50 | 62.41 | 63.23 | 0.1908 | 0.4100 | 0.1687 |
| 75 | 61.76 | 64.48 | 0.4205 | 0.7413 | 0.3050 |
| 100 | 60.58 | 66.40 | 0.6757 | 1.0412 | 0.4283 |
| 125 | 58.84 | 68.94 | 0.9371 | 1.3061 | 0.5373 |
| 150 | 56.54 | 72.01 | 1.1961 | 1.5366 | 0.6322 |
| 200 | 50.31 | 79.46 | 1.6912 | 1.9031 | 0.7829 |
| 250 | 42.03 | 88.26 | 2.1458 | 2.1660 | 0.8911 |
| 300 | 31.88 | 98.02 | 2.5582 | 2.3536 | 0.9682 |
| 350 | 20.04 | 108.46 | 2.9317 | 2.4888 | 1.0239 |
| 400 | 6.67 | 119.41 | 3.2709 | 2.5880 | 1.0647 |
| 450 | −8.10 | 130.73 | 3.5802 | 2.6621 | 1.0951 |
| 500 | −24.15 | 142.33 | 3.8637 | 2.7185 | 1.1184 |
| 600 | −59.67 | 166.12 | 4.3668 | 2.7969 | 1.1506 |
| 700 | −99.21 | 190.45 | 4.8020 | 2.8470 | 1.1712 |
| 800 | −142.28 | 215.14 | 5.1845 | 2.8808 | 1.1851 |
| 900 | −188.45 | 240.07 | 5.5253 | 2.9045 | 1.1949 |
| 1000 | −237.41 | 265.18 | 5.8322 | 2.9219 | 1.2020 |

#### Stiffness

The cell was strained by ±0.6% in each of the six Voigt directions, with shears as engineering strains, and its atoms were relaxed each time. x, y and z are the Cartesian axes in which the conventional cell's unit vectors are a = (1.000, 0.000, 0.000), b = (0.000, 1.000, 0.000), c = (−0.460, 0.000, 0.888). Stresses are in GPa, and positive in tension.

| Strain | xx | yy | zz | yz | xz | xy | Energy (meV/atom) | Largest shift (Å) |
| --- | --- | --- | --- | --- | --- | --- | --- | --- |
| +xx | 0.339 | 0.107 | 0.154 | 0.000 | −0.052 | 0.000 | 0.074 | 0.007 |
| −xx | −0.369 | −0.113 | −0.160 | 0.000 | 0.061 | 0.000 | 0.079 | 0.007 |
| +yy | 0.106 | 0.496 | 0.210 | 0.000 | −0.003 | 0.000 | 0.108 | 0.007 |
| −yy | −0.113 | −0.518 | −0.220 | 0.000 | 0.002 | 0.000 | 0.111 | 0.007 |
| +zz | 0.152 | 0.209 | 0.405 | 0.000 | −0.052 | 0.000 | 0.088 | 0.010 |
| −zz | −0.161 | −0.221 | −0.420 | 0.000 | 0.053 | 0.000 | 0.090 | 0.010 |
| +yz | −0.002 | −0.003 | −0.002 | 0.186 | 0.000 | 0.011 | 0.040 | 0.005 |
| −yz | −0.002 | −0.003 | −0.002 | −0.186 | 0.000 | −0.011 | 0.040 | 0.005 |
| +xz | −0.059 | −0.005 | −0.054 | 0.000 | 0.154 | 0.000 | 0.033 | 0.004 |
| −xz | 0.054 | 0.001 | 0.051 | 0.000 | −0.153 | 0.000 | 0.033 | 0.004 |
| +xy | −0.002 | −0.002 | −0.001 | 0.010 | −0.001 | 0.098 | 0.021 | 0.006 |
| −xy | −0.002 | −0.002 | −0.001 | −0.010 | −0.001 | −0.098 | 0.021 | 0.006 |

Each column of the stiffness is the difference between two such stresses over 0.012. So C₁₁ = (0.339 − (−0.369))/0.012 = 59.0 GPa. Making the matrix symmetric and giving it the relaxed structure's symmetry changes no entry by more than 0.1 GPa.

| C (GPa) | xx | yy | zz | yz | xz | xy |
| --- | --- | --- | --- | --- | --- | --- |
| xx | 59.0 | 18.3 | 26.1 | 0.0 | −9.4 | 0.0 |
| yy | 18.3 | 84.5 | 35.8 | 0.0 | −0.5 | 0.0 |
| zz | 26.1 | 35.8 | 68.8 | 0.0 | −8.8 | 0.0 |
| yz | 0.0 | 0.0 | 0.0 | 31.0 | 0.0 | 1.8 |
| xz | −9.4 | −0.5 | −8.8 | 0.0 | 25.5 | 0.0 |
| xy | 0.0 | 0.0 | 0.0 | 1.8 | 0.0 | 16.4 |

Its least eigenvalue is 16.2 GPa, so it resists every strain. Its inverse is the compliance S, and one over the sum of S's upper left nine entries is the static bulk modulus under even pressure, 37.9 GPa.

#### Grüneisen parameters

The force constants were calculated again in each of the twelve strained cells. A mode with eigenvector e and angular frequency ω then has γᵢ = −⟨e|∂D/∂εᵢ|e⟩/(2ω²) = −∂ln ω/∂εᵢ, where D is the dynamical matrix, and its volume parameter is the mean of γ along x, y and z. The optical modes at Γ are these. Each tensor is given the relaxed structure's symmetry, since a supercell can have less. Modes within 0.005 THz share their mean. No separate long-range electric term is added to the phonons, so the splitting of longitudinal from transverse optical modes is missing at Γ and rough near it.

| Mode | THz | Mostly | γ xx | γ yy | γ zz | γ volume |
| --- | --- | --- | --- | --- | --- | --- |
| 4 | 2.10 | F 53% | −1.51 | −1.86 | 1.25 | −0.71 |
| 5 | 2.36 | F 70% | 1.84 | −0.21 | 0.30 | 0.65 |
| 6 | 3.11 | F 88% | 0.30 | 1.19 | 0.19 | 0.56 |
| 7 | 3.73 | F 72% | 0.47 | 1.78 | 0.79 | 1.01 |
| 8 | 3.79 | F 75% | −0.42 | 1.68 | 0.95 | 0.74 |
| 9 | 3.85 | F 76% | 0.95 | 1.62 | 1.89 | 1.48 |
| 10 | 3.90 | F 85% | 1.58 | 1.74 | 1.32 | 1.55 |
| 11 | 3.96 | F 83% | 1.04 | 1.70 | 1.52 | 1.42 |
| 12 | 4.09 | F 84% | 2.71 | 2.54 | 1.70 | 2.31 |
| 13 | 4.90 | Na 74% | 3.09 | 2.45 | 2.95 | 2.83 |
| 14 | 5.03 | F 62% | 2.10 | 1.23 | 0.94 | 1.42 |
| 15 | 5.25 | Na 72% | 4.56 | 1.44 | 1.67 | 2.56 |
| 16 | 5.47 | F 53% | 1.96 | 3.78 | 4.12 | 3.29 |
| 17 | 5.67 | F 74% | 0.74 | 1.68 | 2.15 | 1.52 |
| 18 | 6.13 | F 88% | 1.78 | 0.27 | 0.62 | 0.89 |
| 19 | 6.25 | Na 54% | 5.84 | 1.40 | 1.19 | 2.81 |
| 20 | 6.63 | Li 48% | 0.77 | 1.57 | 1.45 | 1.26 |
| 21 | 7.11 | Na 55% | 1.04 | 3.39 | 3.49 | 2.64 |
| 22 | 7.19 | Na 41% | 1.46 | 3.52 | 3.13 | 2.71 |
| 23 | 7.72 | Li 48% | 1.15 | 2.21 | 1.35 | 1.57 |
| 24 | 8.11 | F 89% | 0.27 | 0.48 | 1.09 | 0.61 |
| 25 | 8.19 | F 75% | 0.45 | 1.33 | 1.34 | 1.04 |
| 26 | 8.64 | F 94% | 0.34 | 0.52 | 0.76 | 0.54 |
| 27 | 8.84 | F 68% | 0.60 | 2.06 | 1.33 | 1.33 |
| 28 | 8.90 | F 98% | 0.55 | 0.39 | 0.42 | 0.45 |
| 29 | 9.35 | F 67% | 0.53 | 2.51 | 0.70 | 1.25 |
| 30 | 9.94 | F 94% | 0.84 | 0.74 | 0.62 | 0.73 |
| 31 | 10.47 | F 76% | 0.58 | 0.65 | 2.41 | 1.21 |
| 32 | 10.69 | F 77% | 1.15 | 1.81 | 0.96 | 1.31 |
| 33 | 10.96 | Li 65% | 0.66 | 1.39 | 2.75 | 1.60 |
| 34 | 11.58 | F 50% | 0.57 | 1.82 | 0.61 | 1.00 |
| 35 | 11.89 | Li 62% | 0.87 | 2.45 | 0.91 | 1.41 |
| 36 | 11.96 | Li 73% | 0.70 | 1.46 | 2.60 | 1.59 |
| 37 | 12.53 | F 84% | 0.41 | 0.87 | 1.14 | 0.81 |
| 38 | 12.69 | F 98% | 0.28 | 0.43 | 0.62 | 0.44 |
| 39 | 13.22 | F 62% | 0.67 | 1.92 | 0.68 | 1.09 |
| 40 | 14.47 | F 84% | 0.11 | 0.50 | 0.43 | 0.35 |
| 41 | 14.75 | F 89% | 0.37 | 0.31 | 0.38 | 0.35 |
| 42 | 14.91 | F 91% | 0.42 | 0.60 | 0.30 | 0.44 |
| 43 | 14.93 | F 94% | 0.33 | 0.39 | 0.65 | 0.46 |
| 44 | 15.13 | F 80% | 0.17 | 0.43 | 0.21 | 0.27 |
| 45 | 15.57 | F 85% | 0.54 | 0.30 | 0.45 | 0.43 |
| 46 | 16.21 | F 93% | 0.40 | 0.57 | 0.37 | 0.45 |
| 47 | 17.75 | F 52% | 0.26 | 0.60 | 0.42 | 0.43 |
| 48 | 18.37 | F 53% | 0.13 | 0.44 | 0.61 | 0.40 |
| 49 | 18.44 | F 54% | 0.34 | 0.49 | 0.30 | 0.37 |
| 50 | 18.97 | F 99% | 0.30 | 0.38 | 0.33 | 0.34 |
| 51 | 20.13 | F 99% | 0.28 | 0.28 | 0.29 | 0.28 |
| 52 | 22.46 | Si 61% | 0.19 | 0.42 | 0.22 | 0.28 |
| 53 | 22.67 | Si 61% | 0.17 | 0.12 | 0.59 | 0.29 |
| 54 | 22.96 | Si 61% | 0.20 | 0.41 | 0.15 | 0.25 |

Over the whole mesh, with the branches numbered by frequency at each wave vector:

| Branch | Range (THz) | Mean γ | Its standard deviation | Heat capacity at 300 K (k) | Mostly |
| --- | --- | --- | --- | --- | --- |
| 1 | 0.72i to 2.32 | 1.24 | 3.01 | 0.971 | F 67% |
| 2 | 0.33 to 2.48 | 0.97 | 0.93 | 0.992 | F 69% |
| 3 | 0.74 to 2.90 | 0.98 | 0.52 | 0.989 | F 67% |
| 4 | 1.86 to 3.08 | 1.00 | 0.48 | 0.986 | F 72% |
| 5 | 2.22 to 3.35 | 1.05 | 0.41 | 0.982 | F 73% |
| 6 | 2.92 to 3.51 | 1.00 | 0.26 | 0.978 | F 72% |
| 7 | 3.17 to 3.84 | 1.31 | 0.28 | 0.974 | F 75% |
| 8 | 3.35 to 3.92 | 1.33 | 0.24 | 0.972 | F 77% |
| 9 | 3.50 to 4.02 | 1.35 | 0.22 | 0.970 | F 78% |
| 10 | 3.60 to 4.14 | 1.47 | 0.32 | 0.968 | F 79% |
| 11 | 3.74 to 4.53 | 1.77 | 0.27 | 0.965 | F 75% |
| 12 | 4.01 to 4.67 | 1.85 | 0.34 | 0.961 | F 70% |
| 13 | 4.48 to 5.08 | 2.69 | 0.31 | 0.952 | Na 63% |
| 14 | 4.64 to 5.22 | 2.11 | 0.50 | 0.948 | F 51% |
| 15 | 4.71 to 5.48 | 2.21 | 0.65 | 0.944 | F 50% |
| 16 | 5.20 to 5.64 | 2.01 | 0.46 | 0.939 | F 54% |
| 17 | 5.51 to 5.89 | 2.07 | 0.48 | 0.934 | F 56% |
| 18 | 5.72 to 6.13 | 1.74 | 0.36 | 0.928 | F 65% |
| 19 | 5.91 to 6.41 | 2.29 | 0.32 | 0.921 | F 50% |
| 20 | 6.28 to 6.86 | 2.01 | 0.30 | 0.913 | Na 44% |
| 21 | 6.73 to 7.22 | 2.13 | 0.45 | 0.903 | Na 44% |
| 22 | 7.03 to 7.44 | 1.89 | 0.38 | 0.894 | F 42% |
| 23 | 7.52 to 8.06 | 1.54 | 0.36 | 0.879 | F 53% |
| 24 | 7.97 to 8.24 | 0.80 | 0.30 | 0.871 | F 73% |
| 25 | 8.19 to 8.53 | 0.62 | 0.11 | 0.864 | F 81% |
| 26 | 8.42 to 8.69 | 0.72 | 0.15 | 0.857 | F 90% |
| 27 | 8.56 to 8.86 | 0.84 | 0.26 | 0.853 | F 85% |
| 28 | 8.75 to 9.01 | 1.00 | 0.50 | 0.847 | F 82% |
| 29 | 9.16 to 9.49 | 1.21 | 0.13 | 0.832 | F 70% |
| 30 | 9.49 to 10.17 | 0.77 | 0.06 | 0.818 | F 90% |
| 31 | 10.14 to 10.64 | 1.43 | 0.10 | 0.800 | F 71% |
| 32 | 10.70 to 11.05 | 1.52 | 0.14 | 0.783 | F 52% |
| 33 | 10.98 to 11.36 | 0.89 | 0.20 | 0.772 | F 69% |
| 34 | 11.37 to 11.90 | 0.94 | 0.06 | 0.755 | F 55% |
| 35 | 11.80 to 12.14 | 0.98 | 0.30 | 0.743 | F 52% |
| 36 | 12.01 to 12.71 | 1.20 | 0.21 | 0.730 | F 50% |
| 37 | 12.54 to 12.76 | 0.80 | 0.09 | 0.719 | F 82% |
| 38 | 12.63 to 13.23 | 1.01 | 0.25 | 0.710 | F 64% |
| 39 | 13.09 to 13.58 | 1.19 | 0.09 | 0.693 | F 53% |
| 40 | 14.28 to 14.51 | 0.34 | 0.03 | 0.655 | F 84% |
| 41 | 14.48 to 14.88 | 0.37 | 0.01 | 0.644 | F 88% |
| 42 | 14.70 to 14.99 | 0.38 | 0.02 | 0.637 | F 90% |
| 43 | 14.91 to 15.49 | 0.47 | 0.02 | 0.626 | F 91% |
| 44 | 15.00 to 15.78 | 0.43 | 0.04 | 0.617 | F 88% |
| 45 | 15.42 to 16.04 | 0.42 | 0.03 | 0.607 | F 87% |
| 46 | 15.66 to 16.22 | 0.44 | 0.03 | 0.598 | F 88% |
| 47 | 17.54 to 18.50 | 0.40 | 0.01 | 0.520 | F 55% |
| 48 | 18.34 to 18.94 | 0.38 | 0.01 | 0.498 | F 72% |
| 49 | 18.49 to 19.36 | 0.37 | 0.01 | 0.489 | F 75% |
| 50 | 18.98 to 20.17 | 0.35 | 0.02 | 0.466 | F 59% |
| 51 | 20.12 to 21.06 | 0.30 | 0.02 | 0.446 | F 93% |
| 52 | 22.12 to 23.17 | 0.28 | 0.01 | 0.372 | Si 60% |
| 53 | 22.70 to 24.26 | 0.27 | 0.01 | 0.353 | Si 59% |
| 54 | 22.97 to 24.66 | 0.29 | 0.01 | 0.329 | Si 59% |

#### Expansion to first order

Warming at a fixed cell builds up a thermal pressure, positive in compression, whose slope with temperature is Σ c·γᵢ/V over the modes, where c is a mode's heat capacity. Letting the cell yield turns that into α = S·Σ c·γ/V. At 300 K, Cv = 2.3536 k per atom and V = 11.548 Å³ per atom, so Cv/V = 2.8139 MPa/K.

| Direction | γ, weighted by heat capacity | Thermal pressure's slope (MPa/K) | α (10⁻⁶/K) |
| --- | --- | --- | --- |
| xx | 1.029 | 2.897 | 29.47 |
| yy | 1.346 | 3.787 | 26.90 |
| zz | 1.267 | 3.567 | 27.28 |
| yz | 0.000 | 0.000 | 0.00 |
| xz | −0.144 | −0.406 | 4.85 |
| xy | 0.000 | 0.000 | 0.00 |

The first three add up to a volume coefficient of 83.6×10⁻⁶/K, and the shears are engineering strains. The tensor's principal values are 25.7, 26.9, 31.0×10⁻⁶/K. Zero-point motion alone swells the static cell by 1.70% in volume. The heat capacity at constant pressure adds T·V·α·C·α, which is 0.0709 k per atom at 300 K.

| T (K) | γ = αBV/Cv | α along a (10⁻⁶/K) | along b | along c | α volume | Volume over the static one (%) | Cp (J/(K mol of atoms)) |
| --- | --- | --- | --- | --- | --- | --- | --- |
| 30 | 1.350 | 3.29 | 1.12 | 0.91 | 6.35 | 1.703 | 1.239 |
| 40 | 1.338 | 5.49 | 2.52 | 2.20 | 11.59 | 1.711 | 2.286 |
| 50 | 1.374 | 8.03 | 4.21 | 3.81 | 17.77 | 1.726 | 3.413 |
| 75 | 1.421 | 14.21 | 8.62 | 8.08 | 33.22 | 1.790 | 6.185 |
| 100 | 1.397 | 18.83 | 12.62 | 11.96 | 45.88 | 1.890 | 8.713 |
| 125 | 1.349 | 21.98 | 16.00 | 15.23 | 55.60 | 2.017 | 10.964 |
| 150 | 1.300 | 24.17 | 18.75 | 17.87 | 63.02 | 2.166 | 12.939 |
| 200 | 1.219 | 26.89 | 22.70 | 21.69 | 73.20 | 2.508 | 16.120 |
| 250 | 1.164 | 28.47 | 25.23 | 24.14 | 79.53 | 2.891 | 18.451 |
| 300 | 1.127 | 29.47 | 26.90 | 25.76 | 83.64 | 3.300 | 20.158 |
| 350 | 1.101 | 30.14 | 28.03 | 26.87 | 86.44 | 3.726 | 21.430 |
| 400 | 1.083 | 30.60 | 28.84 | 27.65 | 88.40 | 4.163 | 22.401 |
| 450 | 1.070 | 30.94 | 29.42 | 28.21 | 89.83 | 4.609 | 23.161 |
| 500 | 1.060 | 31.19 | 29.85 | 28.64 | 90.89 | 5.061 | 23.774 |
| 600 | 1.047 | 31.53 | 30.45 | 29.22 | 92.34 | 5.977 | 24.707 |

Under 30 K the mesh is too coarse for the few modes that count. By 700 K the strain from warming has passed 1.7% in the mean or 3% in one direction, and a theory of first order gives no value.

#### The quasi-harmonic approximation over volume

At each of these volumes the cell's shape and the atoms were relaxed in the static potential, and the phonons were calculated again. Energies are in meV per atom, the static one being measured from the static minimum.

| Change (%) | Volume (Å³/atom) | Static energy | Static pressure (GPa) | Lowest mode (THz) | Mean (THz) | Phonons' free energy at 0 K | 300 K | 600 K | 900 K | In the fit |
| --- | --- | --- | --- | --- | --- | --- | --- | --- | --- | --- |
| −3.5 | 11.144 | 1.82 | 1.504 | 0.67i | 10.374 | 64.36 | 35.06 | −53.95 | −180.07 | yes |
| −2.0 | 11.317 | 0.57 | 0.814 | 0.69i | 10.253 | 63.61 | 33.70 | −56.39 | −183.64 | yes |
| −1.0 | 11.432 | 0.14 | 0.393 | 0.70i | 10.175 | 63.12 | 32.79 | −58.02 | −186.02 | yes |
| 0.0 | 11.548 | 0.00 | 0.000 | 0.71i | 10.099 | 62.65 | 31.88 | −59.66 | −188.44 | yes |
| 1.0 | 11.663 | 0.13 | −0.366 | 0.72i | 10.026 | 62.20 | 31.00 | −61.27 | −190.80 | yes |
| 2.0 | 11.779 | 0.52 | −0.707 | 0.73i | 9.956 | 61.76 | 30.16 | −62.78 | −193.01 | yes |
| 3.5 | 11.952 | 1.54 | −1.177 | 0.77i | 9.855 | 61.14 | 28.89 | −65.10 | −196.43 | yes |
| 5.0 | 12.125 | 3.05 | −1.601 | 0.82i | 9.760 | 60.55 | 27.63 | −67.41 | −199.84 | yes |
| 7.0 | 12.356 | 5.73 | −2.101 | 0.87i | 9.638 | 59.79 | 25.99 | −70.42 | −204.25 | yes |
| 9.5 | 12.645 | 10.01 | −2.632 | 0.95i | 9.493 | 58.89 | 23.86 | −74.39 | −210.12 | yes |

Modes that are imaginary or under 0.1 THz are left out of the sums, and take their entropy with them. So the fit uses the longest run of volumes round the static one in which a real lowest mode keeps a third of its frequency, the share that is left out changes by under 0.05%, the cell relaxed, and the results lie on smooth curves.

The static energy is fitted by a third-order Birch–Murnaghan curve, which gives the calculated pressures within 0.01 GPa, and the phonons' free energy by a parabola, which misses it at 300 K by at most 0.054 meV per atom. Their sum F is least at the equilibrium volume. There B = V·∂²F/∂V², α = (∂s/∂V)/B with s the entropy, and Cp = Cv + T·V·B·α².

| T (K) | Volume (Å³/atom) | B (GPa) | α volume (10⁻⁶/K) | The same to first order | Cp (J/(K mol of atoms)) |
| --- | --- | --- | --- | --- | --- |
| 0 | 11.7435 | 36.2 | 0.0 | 0.0 | 0.000 |
| 50 | 11.7473 | 36.1 | 19.3 | 17.8 | 3.555 |
| 75 | 11.7555 | 35.8 | 35.9 | 33.2 | 6.384 |
| 100 | 11.7679 | 35.4 | 49.5 | 45.9 | 8.932 |
| 125 | 11.7840 | 35.0 | 60.1 | 55.6 | 11.189 |
| 150 | 11.8032 | 34.6 | 68.5 | 63.0 | 13.164 |
| 200 | 11.8475 | 33.7 | 81.0 | 73.2 | 16.341 |
| 250 | 11.8985 | 32.8 | 90.0 | 79.5 | 18.670 |
| 300 | 11.9544 | 31.9 | 96.9 | 83.6 | 20.385 |
| 350 | 12.0141 | 30.9 | 102.8 | 86.4 | 21.674 |
| 400 | 12.0779 | 29.9 | 108.1 | 88.4 | 22.676 |
| 450 | 12.1447 | 29.0 | 113.1 | 89.8 | 23.481 |
| 500 | 12.2149 | 28.0 | 117.9 | 90.9 | 24.152 |
| 600 | 12.3661 | 26.0 | 127.9 | 92.3 | 25.254 |
| 700 | 12.5320 | 24.0 | 138.7 | none | 26.195 |

By 800 K the least free energy has left the volumes in the fit, and no value is given.

#### Error bars

The first-order calculation was repeated with a supercell of 180 atoms, a mesh of 10×6×6 and strains of ±1.0%. Its lowest mode is 0.93i THz. At 300 K the two runs give the following.

| Run | α along a (10⁻⁶/K) | along b | along c | α volume | γ = αBV/Cv | Static B (GPa) | Cp (J/(K mol of atoms)) | Entropy (J/(K mol of atoms)) |
| --- | --- | --- | --- | --- | --- | --- | --- | --- |
| Main | 29.47 | 26.90 | 25.76 | 83.64 | 1.13 | 37.90 | 20.16 | 21.27 |
| Repeated | 29.56 | 27.76 | 24.89 | 83.43 | 1.13 | 37.92 | 20.14 | 21.30 |

The fit over volume was repeated without an outer volume.

| Fit | B (GPa) | α volume (10⁻⁶/K) |
| --- | --- | --- |
| All volumes | 31.87 | 96.94 |
| Without the smallest | 31.70 | 97.31 |
| Without the largest | 32.54 | 93.63 |

| Value | Source | Arithmetic | Change |
| --- | --- | --- | --- |
| Volume expansion, first order (10⁻⁶/K) | supercell, mesh and strain | 83.43 − 83.64 | −0.21 |
| Volume expansion, first order (10⁻⁶/K) | the two theories | 96.94 − 83.64 | 13.30 |
| Volume expansion, quasi-harmonic over volume (10⁻⁶/K) | the two theories | 83.64 − 96.94 | −13.30 |
| Volume expansion, quasi-harmonic over volume (10⁻⁶/K) | the fit's range | 93.63 − 96.94 | −3.31 |
| Grüneisen parameter, αBV/Cv | supercell, mesh and strain | 1.13 − 1.13 | 0.00 |
| Grüneisen parameter, αBV/Cv | the two theories | 13.30 × 0.0135, which is BV/Cv in 10⁶ K | 0.18 |
| Cp (J/(K mol of atoms)) | supercell, mesh and strain | 20.14 − 20.16 | −0.02 |
| Cp (J/(K mol of atoms)) | the expansion's bar | 2 × 13.30/83.64 × 0.59, which is Cp − Cv | 0.19 |
| Vibrational entropy (J/(K mol of atoms)) | supercell, mesh and strain | 21.30 − 21.27 | 0.03 |
| Static bulk modulus (GPa) | supercell, mesh and strain | 37.92 − 37.90 | 0.02 |
| Bulk modulus, quasi-harmonic over volume (GPa) | the fit's range | 32.54 − 31.87 | 0.67 |

A value's bar is the root of the sum of the squares of its changes, and at least one in the last place that is printed.

### The polymorph's values

| At 300 K | Value | Error bar | The bar covers | Spread among orderings |
| --- | --- | --- | --- | --- |
| Volume expansion, first order (10⁻⁶/K) | 82.2 | ±15.2 | supercell, mesh and strain; the two theories | 0.9 |
| Volume expansion, quasi-harmonic over volume (10⁻⁶/K) | 97.3 | ±15.2 | the two theories; the fit's range (for some orderings) | 0.2 |
| Grüneisen parameter, αBV/Cv | 1.13 | ±0.21 | supercell, mesh and strain; the two theories | 0.00 |
| Cp (J/(K mol of atoms)) | 20.15 | ±0.21 | supercell, mesh and strain; the expansion's bar | 0.01 |
| Vibrational entropy (J/(K mol of atoms)) | 21.20 | ±0.06 | supercell, mesh and strain | 0.04 |
| Static bulk modulus (GPa) | 38.6 | ±0.1 | supercell, mesh and strain | 0.4 |
| Bulk modulus, quasi-harmonic over volume (GPa) | 31.8 | not calculated | nothing | 0.0 |
| Cp (J/(g K)) | 0.997 | ±0.011 | supercell, mesh and strain; the expansion's bar | 0.000 |
| Debye temperature of the hot limit, from the mean square frequency (K) | 728 | not calculated | nothing | 0 |

The linear expansion of ordering S20 at 300 K, to first order and in 10⁻⁶/K, is:

| Run | Along a | Along b | Along c | Least principal value | Middle | Greatest |
| --- | --- | --- | --- | --- | --- | --- |
| Main | 29.5 | 27.1 | 25.1 | 25.0 | 27.1 | 29.6 |
| Repeated with other settings | 26.2 | 25.9 | 27.4 | 25.8 | 25.9 | 27.8 |

As a test, six supercells were drawn from the harmonic phonons' own distribution of displacements, with zero-point motion. This is the rms force that the harmonic constants miss in them, as a share of the whole, at the first of 100, 300 and 600 K where it passes 40%. A large share need not shift an element's mean frequency much.

| T (K) | All atoms of ordering S20 | Li | F | Na | Si | Ti |
| --- | --- | --- | --- | --- | --- | --- |
| 300 | 26% | 41% | 27% | 37% | 22% | 24% |

| T (K) | All atoms of ordering F3-3 | Li | F | Na | Si | Ti |
| --- | --- | --- | --- | --- | --- | --- |
| 300 | 28% | 44% | 28% | 41% | 19% | 25% |

Each error bar is the weighted mean of the orderings' own. No bar covers anharmonicity beyond the quasi-harmonic level or the functional's error. The two runs' linear values differ by over half of their range, so the anisotropy isn't resolved. With the force constants interpolated between the supercell's own wave vectors, ordering S20 has imaginary modes down to 1.13i THz, which are left out of any sum that meets them. At q = (−1/2, 0, 0) in the conventional cell's reciprocal axes, interpolation gives 1.13i THz, and a supercell that holds that wave vector gives 1.96 THz. So that mode is an artefact of the interpolation. False softness tends to overstate the atoms' thermal motion, and makes other values that hang on the lowest modes less sure. With the force constants interpolated between the supercell's own wave vectors, ordering F3-3 has imaginary modes down to 0.85i THz, which are left out of any sum that meets them. At q = (0, 0, −1/5) in the conventional cell's reciprocal axes, interpolation gives 0.85i THz, and a supercell that holds that wave vector gives 1.23 THz. So that mode is an artefact of the interpolation. False softness tends to overstate the atoms' thermal motion, and makes other values that hang on the lowest modes less sure. For Li in ordering S20 41% of the rms force isn't harmonic at 300 K, so that element's motion is rough from there. For Li in ordering F3-3 44% of the rms force isn't harmonic at 300 K, so that element's motion is rough from there. No separate long-range electric term is added to the phonons, so the splitting of longitudinal from transverse optical modes is missing at Γ and rough near it. Values above room temperature assume that the phase survives.

## Thermal conductivity of the lattice of polymorph F3

The phonons here are calculated in the learned interatomic potential that was used for the structure search.

Phonons carry heat in two ways. Each mode travels as a particle until it is scattered, which gives κ = Σ c·v·v·τ/V from its heat capacity c, group velocity v and lifetime τ. Where branches lie closer together than their widths, heat also passes between them like a wave. That second part, the coherence, comes from the terms of the Green–Kubo formula that join two different branches at one wave vector, each weighted by a Lorentzian of their difference in frequency with the sum of their widths. It is negligible in simple crystals, but its share grows with temperature, and it can dominate in large or soft cells. Both need the modes' widths, and so the cubic part of the energy.

Polymorph F3 is an ensemble of orderings. The values are for ordering S20 (P2, 18 atoms) and ordering F3-3 (C2, 18 atoms), which stand for 72% and 28% of its weight at 300 K, each for itself and for any uncalculated orderings that are assigned to it. Its values are their averages with those weights, scaled to add up to one, at every temperature, and a spread is their weighted standard deviation. Each is a periodic ordering, so disorder within a crystal isn't included.

### Ordering S20

The structure (18 atoms in the primitive cell) is at rest in the potential, and its harmonic constants come from a supercell of 504 atoms.

#### How anharmonic it is

Six supercells were drawn at each temperature from the harmonic phonons' own distribution of displacements, with zero-point motion and without modes under 0.3 THz. The measure is the rms of the force that the harmonic constants miss, over the rms of the whole force. Perturbation theory is taken here to be rough where that passes 0.4.

| T (K) | All atoms | Li | F | Na | Si | Ti |
| --- | --- | --- | --- | --- | --- | --- |
| 100 | 0.207 | 0.358 | 0.217 | 0.274 | 0.161 | 0.187 |
| 300 | 0.264 | 0.413 | 0.267 | 0.366 | 0.224 | 0.236 |
| 600 | 0.382 | 0.620 | 0.387 | 0.533 | 0.251 | 0.282 |

#### Third-order force constants

Each atom of the primitive cell was moved by ±0.03 Å along each axis, together with each atom within 4.92 Å of it, in a supercell of 144 atoms. That took 28,584 supercells. From the force F on a third atom, Φ = −[F(+,+) − F(+,−) − F(−,+) + F(−,−)]/(4h²), where h is the step. The constants were kept for the 16,566 ordered sets of three atoms, the first in the primitive cell, that all lie within that range of one another. They should not depend on the order of the three, and averaging over the orders changed them by 0.39%. They should also sum to zero over any one atom, since moving the whole crystal costs nothing. The cut-off breaks that rule slightly, and restoring it changed them by 0.68%.

#### Widths

A mode decays into two others, or merges with one, at a rate given by the golden rule, and its width is that rate over 2π. The sum runs over a mesh of 405 wave vectors, of which 123 are distinct, with tetrahedra for the conservation of energy. Natural isotopes add a width that doesn't depend on temperature. Widths here are full widths in THz, and a lifetime is τ = 1/(2π × width). These are the optical modes at Γ. The rule fails for a mode that is wider than its frequency, and overstates the isotopes' width in a flat branch. No separate long-range electric term is added to the phonons, so the splitting of longitudinal from transverse optical modes is missing at Γ and rough near it.

| Mode | THz | Width at 100 K | 300 K | 600 K | From isotopes | Lifetime at 300 K (ps) |
| --- | --- | --- | --- | --- | --- | --- |
| 4 | 1.92 | 0.0073 | 0.0319 | 0.0671 | 0.0000 | 4.99 |
| 5 | 2.75 | 0.0139 | 0.0859 | 0.1893 | 0.0000 | 1.85 |
| 6 | 3.03 | 0.0166 | 0.0971 | 0.2132 | 0.0001 | 1.64 |
| 7 | 3.82 | 0.0249 | 0.2223 | 0.5134 | 0.0000 | 0.716 |
| 8 | 3.84 | 0.0190 | 0.0884 | 0.1882 | 0.0000 | 1.80 |
| 9 | 3.95 | 0.0431 | 0.2940 | 0.6581 | 0.0000 | 0.541 |
| 10 | 4.02 | 0.0481 | 0.2901 | 0.6415 | 0.0000 | 0.549 |
| 11 | 4.14 | 0.0320 | 0.1679 | 0.3640 | 0.0000 | 0.948 |
| 12 | 4.55 | 0.0548 | 0.2598 | 0.5598 | 0.0000 | 0.613 |
| 13 | 5.10 | 0.0861 | 0.3375 | 0.7063 | 0.0000 | 0.472 |
| 14 | 5.13 | 0.0513 | 0.2003 | 0.4186 | 0.0002 | 0.794 |
| 15 | 5.25 | 0.1486 | 0.5113 | 1.0455 | 0.0001 | 0.311 |
| 16 | 5.44 | 0.0999 | 0.3586 | 0.7377 | 0.0000 | 0.444 |
| 17 | 5.60 | 0.0743 | 0.2944 | 0.6190 | 0.0002 | 0.540 |
| 18 | 6.24 | 0.1290 | 0.4955 | 1.0350 | 0.0056 | 0.318 |
| 19 | 6.43 | 0.1318 | 0.4754 | 0.9842 | 0.0000 | 0.335 |
| 20 | 6.57 | 0.1581 | 0.5878 | 1.2216 | 0.0003 | 0.271 |
| 21 | 6.67 | 0.1245 | 0.4015 | 0.8190 | 0.0000 | 0.396 |
| 22 | 7.02 | 0.3367 | 1.1145 | 2.2778 | 0.0016 | 0.143 |
| 23 | 7.66 | 0.2229 | 0.9640 | 2.0396 | 0.0075 | 0.164 |
| 24 | 8.09 | 0.1565 | 0.5753 | 1.1990 | 0.0033 | 0.275 |
| 25 | 8.26 | 0.0578 | 0.1778 | 0.3640 | 0.0001 | 0.895 |
| 26 | 8.62 | 0.0718 | 0.2715 | 0.5681 | 0.0001 | 0.586 |
| 27 | 8.83 | 0.2681 | 1.2616 | 2.6877 | 0.0374 | 0.123 |
| 28 | 8.91 | 0.0592 | 0.1827 | 0.3776 | 0.0000 | 0.871 |
| 29 | 9.15 | 0.2727 | 1.0840 | 2.2743 | 0.0084 | 0.146 |
| 30 | 10.04 | 0.1417 | 0.3501 | 0.6900 | 0.0002 | 0.454 |
| 31 | 10.10 | 0.3809 | 1.0121 | 2.0125 | 0.0000 | 0.157 |
| 32 | 10.67 | 0.4460 | 1.0710 | 2.0966 | 0.0066 | 0.148 |
| 33 | 11.00 | 0.6279 | 1.5613 | 3.0740 | 0.4043 | 0.0810 |
| 34 | 11.66 | 0.6891 | 1.5728 | 3.0540 | 0.0805 | 0.0963 |
| 35 | 11.86 | 1.0150 | 2.2575 | 4.3586 | 0.0715 | 0.0683 |
| 36 | 11.93 | 0.6858 | 1.5360 | 2.9683 | 0.0512 | 0.100 |
| 37 | 12.50 | 0.8242 | 1.7608 | 3.3695 | 0.0050 | 0.0901 |
| 38 | 12.76 | 0.1556 | 0.3351 | 0.6433 | 0.0009 | 0.474 |
| 39 | 13.48 | 0.7708 | 1.5720 | 2.9853 | 0.0428 | 0.0986 |
| 40 | 14.19 | 0.1340 | 0.2771 | 0.5269 | 0.0042 | 0.566 |
| 41 | 14.84 | 0.1918 | 0.4387 | 0.8594 | 0.0004 | 0.362 |
| 42 | 14.94 | 0.1230 | 0.2739 | 0.5432 | 0.0015 | 0.578 |
| 43 | 14.94 | 0.0771 | 0.2066 | 0.4272 | 0.0030 | 0.759 |
| 44 | 15.02 | 0.1388 | 0.3076 | 0.5996 | 0.0007 | 0.516 |
| 45 | 15.61 | 0.0788 | 0.1878 | 0.3742 | 0.0018 | 0.839 |
| 46 | 15.87 | 0.3371 | 0.6792 | 1.2906 | 0.0067 | 0.232 |
| 47 | 17.52 | 0.1203 | 0.2484 | 0.4701 | 0.0085 | 0.619 |
| 48 | 17.92 | 0.1709 | 0.3370 | 0.6299 | 0.0148 | 0.453 |
| 49 | 18.90 | 0.0958 | 0.1769 | 0.3259 | 0.0076 | 0.863 |
| 50 | 19.05 | 0.1202 | 0.2209 | 0.4070 | 0.0106 | 0.687 |
| 51 | 20.25 | 0.0614 | 0.1193 | 0.2234 | 0.0003 | 1.33 |
| 52 | 22.13 | 0.0770 | 0.1366 | 0.2493 | 0.0369 | 0.917 |
| 53 | 22.69 | 0.2459 | 0.3705 | 0.6435 | 0.0285 | 0.399 |
| 54 | 24.20 | 0.1657 | 0.2441 | 0.4185 | 0.0219 | 0.598 |

Over the whole mesh at 300 K, with the branches numbered by frequency and the means weighted by heat capacity:

| Branch | Mean THz | Heat capacity (kJ/(m³ K)) | Mean speed (km/s) | Mean width (THz) | Particle conductivity (mW/(m K)) |
| --- | --- | --- | --- | --- | --- |
| 1 | 1.68 | 64.3 | 2.317 | 0.0635 | 375.4 |
| 2 | 1.96 | 65.8 | 1.695 | 0.0511 | 345.0 |
| 3 | 2.29 | 65.6 | 1.585 | 0.0514 | 271.8 |
| 4 | 2.58 | 65.5 | 1.456 | 0.0566 | 180.1 |
| 5 | 2.96 | 65.2 | 1.411 | 0.0812 | 145.0 |
| 6 | 3.24 | 65.0 | 0.990 | 0.0981 | 49.9 |
| 7 | 3.52 | 64.8 | 0.793 | 0.1384 | 20.9 |
| 8 | 3.68 | 64.6 | 0.638 | 0.1547 | 12.4 |
| 9 | 3.81 | 64.5 | 0.600 | 0.1759 | 9.3 |
| 10 | 3.94 | 64.3 | 0.585 | 0.1966 | 7.7 |
| 11 | 4.13 | 64.1 | 0.726 | 0.2311 | 9.2 |
| 12 | 4.38 | 63.8 | 0.912 | 0.2500 | 13.9 |
| 13 | 4.98 | 63.1 | 0.755 | 0.2996 | 7.3 |
| 14 | 5.17 | 62.8 | 0.681 | 0.2926 | 6.9 |
| 15 | 5.37 | 62.5 | 0.617 | 0.3070 | 5.0 |
| 16 | 5.55 | 62.3 | 0.577 | 0.3266 | 4.2 |
| 17 | 5.75 | 62.0 | 0.549 | 0.3342 | 3.5 |
| 18 | 5.99 | 61.6 | 0.545 | 0.3787 | 3.4 |
| 19 | 6.23 | 61.2 | 0.442 | 0.4463 | 1.8 |
| 20 | 6.43 | 60.9 | 0.428 | 0.5779 | 1.4 |
| 21 | 6.75 | 60.4 | 0.640 | 0.5197 | 3.2 |
| 22 | 7.27 | 59.5 | 0.780 | 0.8698 | 2.7 |
| 23 | 7.86 | 58.4 | 0.362 | 0.9441 | 0.5 |
| 24 | 8.10 | 57.9 | 0.342 | 0.5314 | 1.0 |
| 25 | 8.35 | 57.4 | 0.327 | 0.3155 | 1.3 |
| 26 | 8.58 | 57.0 | 0.260 | 0.3561 | 0.7 |
| 27 | 8.70 | 56.7 | 0.378 | 0.5963 | 0.9 |
| 28 | 8.85 | 56.4 | 0.375 | 0.8096 | 1.3 |
| 29 | 9.30 | 55.5 | 0.566 | 0.9523 | 1.4 |
| 30 | 9.77 | 54.4 | 0.565 | 0.5063 | 2.2 |
| 31 | 10.21 | 53.5 | 0.231 | 0.9321 | 0.2 |
| 32 | 10.75 | 52.3 | 0.315 | 1.2524 | 0.4 |
| 33 | 11.07 | 51.5 | 0.283 | 0.9377 | 0.3 |
| 34 | 11.61 | 50.2 | 0.606 | 1.4257 | 0.9 |
| 35 | 11.98 | 49.4 | 0.483 | 1.3188 | 0.7 |
| 36 | 12.31 | 48.6 | 0.767 | 1.7433 | 1.1 |
| 37 | 12.65 | 47.8 | 0.281 | 1.4853 | 0.2 |
| 38 | 12.94 | 47.1 | 0.762 | 1.5914 | 1.1 |
| 39 | 13.26 | 46.3 | 0.552 | 1.8074 | 0.5 |
| 40 | 14.40 | 43.5 | 0.454 | 0.3864 | 1.5 |
| 41 | 14.67 | 42.8 | 0.467 | 0.3162 | 1.9 |
| 42 | 14.92 | 42.2 | 0.364 | 0.2511 | 1.5 |
| 43 | 15.21 | 41.5 | 0.572 | 0.3871 | 2.2 |
| 44 | 15.43 | 41.0 | 0.744 | 0.3843 | 3.7 |
| 45 | 15.74 | 40.2 | 0.550 | 0.3195 | 2.6 |
| 46 | 16.01 | 39.6 | 0.514 | 0.3130 | 2.1 |
| 47 | 17.88 | 35.0 | 1.452 | 0.3175 | 15.3 |
| 48 | 18.65 | 33.2 | 1.004 | 0.2760 | 11.4 |
| 49 | 18.97 | 32.5 | 0.893 | 0.2544 | 8.4 |
| 50 | 19.68 | 30.9 | 1.767 | 0.2708 | 24.2 |
| 51 | 20.31 | 29.5 | 0.397 | 0.1422 | 3.4 |
| 52 | 22.49 | 24.9 | 1.287 | 0.2436 | 14.3 |
| 53 | 23.38 | 23.2 | 1.618 | 0.3341 | 15.0 |
| 54 | 24.15 | 21.7 | 1.778 | 0.2882 | 15.1 |

The heat capacity comes to 2.82 MJ/(m³ K), and the last column to 1.62 W/(m K). The mean mode moves at 0.74 km/s and has a width of 0.51 THz, against a mean spacing between branches of 24.88/54 = 0.46 THz. Weighted by the particle conductivity, the median speed is 2.60 km/s, the median lifetime 2.7 ps and the median mean free path 7.0 nm.

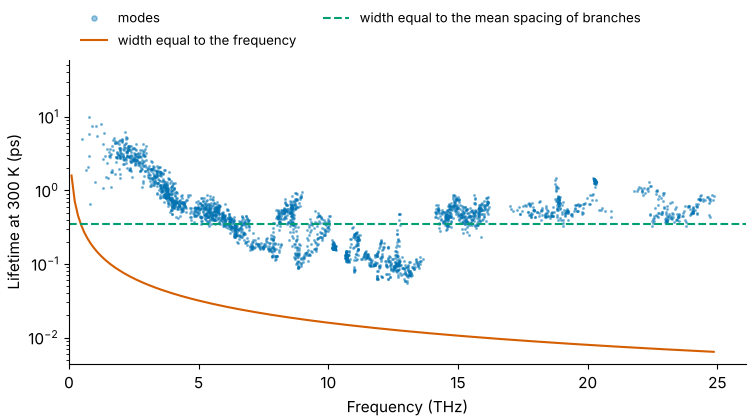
The lifetimes at 300 K of 2,500 modes of ordering S20, picked at random from the mesh's distinct wave vectors. Modes below the dashed line overlap their neighbours, as do some above it where branches crowd. Below the solid line a mode would hardly oscillate, and none of those drawn lies there.

#### The conductivity

Conductivities are in W/(m K). x, y and z are the Cartesian axes in which the conventional cell's unit vectors are a = (1.000, 0.000, 0.000), b = (0.000, 1.000, 0.000), c = (0.000, 0.000, 1.000).

| T (K) | xx | yy | zz | yz | xz | xy | Mean as particles | Mean between branches | Mean in total | Width ÷ frequency, capped at 100%, mean by heat capacity |
| --- | --- | --- | --- | --- | --- | --- | --- | --- | --- | --- |
| 50 | 11.483 | 25.808 | 29.274 | 0.000 | −2.682 | 0.000 | 22.170 | 0.019 | 22.189 | 0.3% |
| 100 | 3.776 | 7.476 | 8.462 | 0.000 | −0.626 | 0.000 | 6.452 | 0.119 | 6.571 | 1.4% |
| 150 | 2.289 | 4.241 | 4.835 | 0.000 | −0.329 | 0.000 | 3.554 | 0.234 | 3.788 | 2.7% |
| 200 | 1.783 | 3.095 | 3.555 | 0.000 | −0.226 | 0.000 | 2.484 | 0.327 | 2.811 | 3.8% |
| 300 | 1.424 | 2.216 | 2.571 | 0.000 | −0.141 | 0.000 | 1.617 | 0.453 | 2.070 | 5.9% |
| 400 | 1.271 | 1.855 | 2.154 | 0.000 | −0.104 | 0.000 | 1.228 | 0.532 | 1.760 | 7.8% |
| 500 | 1.176 | 1.658 | 1.914 | 0.000 | −0.083 | 0.000 | 0.996 | 0.587 | 1.583 | 9.6% |
| 600 | 1.109 | 1.534 | 1.756 | 0.000 | −0.070 | 0.000 | 0.839 | 0.628 | 1.466 | 11.5% |
| 750 | 1.040 | 1.416 | 1.599 | 0.000 | −0.057 | 0.000 | 0.678 | 0.673 | 1.352 | 14.3% |
| 900 | 0.993 | 1.342 | 1.495 | 0.000 | −0.048 | 0.000 | 0.569 | 0.707 | 1.277 | 17.2% |

At 300 K the principal values are 1.41, 2.22 and 2.59, and the terms between branches give 22% of the mean. From 300 to 600 K the mean goes as T to the power −0.50, where particles with a classical heat capacity would give −1. The value at 50 K hangs on few modes, and is the least sure.

With the heat capacity C, the mean conductivity gives the diffusivity κ/C, which sets how fast a change of temperature spreads, and the effusivity √(κC), which sets how much heat a surface takes up.

| T (K) | κ (W/(m K)) | C (MJ/(m³ K)) | Diffusivity (mm²/s) | Effusivity (W √s/(m² K)) |
| --- | --- | --- | --- | --- |
| 100 | 6.57 | 1.24 | 5.29 | 2860 |
| 300 | 2.07 | 2.82 | 0.735 | 2410 |
| 600 | 1.47 | 3.35 | 0.438 | 2220 |

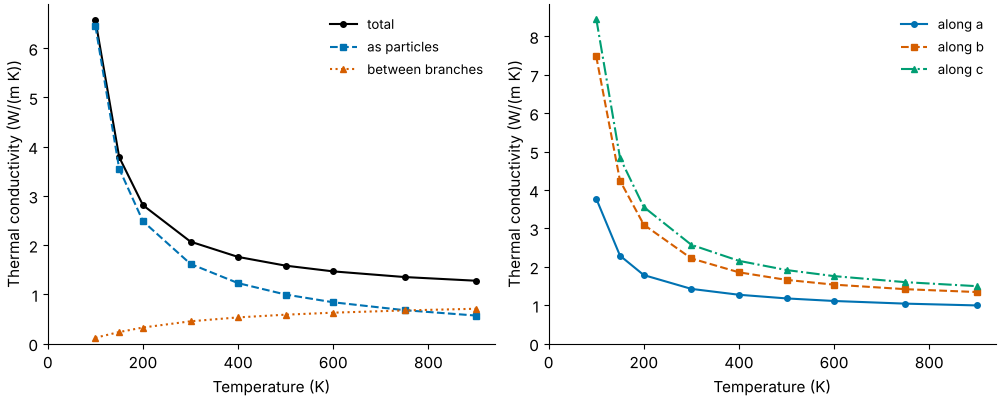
The lattice's thermal conductivity of ordering S20, from the first run (on a mesh, with Lorentzian lines), as the mean over directions with its two parts (left), and in total along the conventional cell's axes (right).

#### Which phonons carry it

| Frequency (THz) | Particle conductivity at 300 K (mW/(m K)) |
| --- | --- |
| 0.00 to 1.25 | 365.9 |
| 1.25 to 2.49 | 686.1 |
| 2.49 to 3.74 | 346.6 |
| 3.74 to 4.99 | 46.8 |
| 4.99 to 6.23 | 26.6 |
| 6.23 to 7.48 | 7.9 |
| 7.48 to 8.72 | 4.3 |
| 8.72 to 9.97 | 4.9 |
| 9.97 to 11.22 | 1.1 |
| 11.22 to 12.46 | 2.6 |
| 12.46 to 13.71 | 2.0 |
| 13.71 to 14.96 | 4.5 |
| 14.96 to 16.20 | 11.0 |
| 16.20 to 17.45 | 2.6 |
| 17.45 to 18.70 | 22.3 |
| 18.70 to 19.94 | 29.6 |
| 19.94 to 21.19 | 8.2 |
| 21.19 to 22.43 | 7.3 |
| 22.43 to 23.68 | 19.6 |
| 23.68 to 24.93 | 17.4 |

| Mean free path up to (nm) | Share of the particle conductivity |
| --- | --- |
| 0.12 | 0.4% |
| 0.24 | 1.4% |
| 0.48 | 4.0% |
| 0.96 | 8.7% |
| 1.9 | 15.3% |
| 3.9 | 24.1% |
| 7.7 | 56.4% |
| 15 | 83.4% |
| 31 | 94.3% |

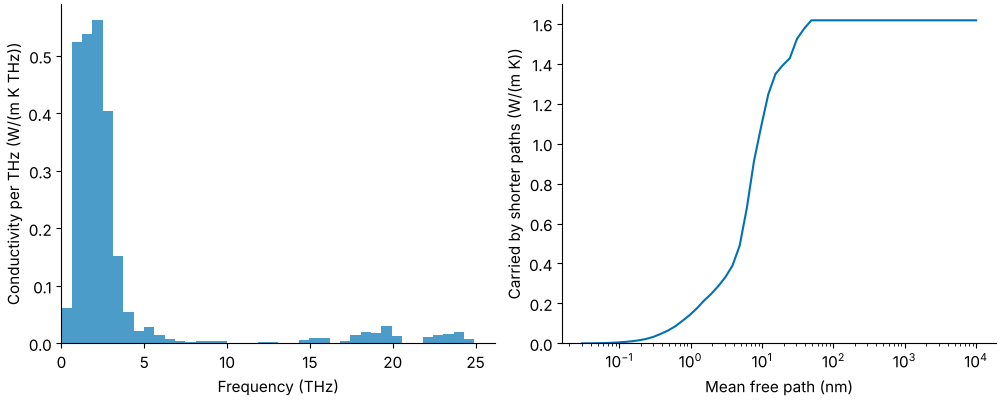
Which phonons of ordering S20 carry the particle part of the conductivity at 300 K, by frequency (left) and accumulated over mean free path (right). Half of it comes from under 2.0 THz, and half from paths shorter than 7.0 nm.

Walls a distance L apart add a rate of about v/L to each mode. This is the mean conductivity with them, taking the terms between branches as unchanged, beside that of an isotopically pure crystal.

| T (K) | Large crystal | L = 10 nm | L = 30 nm | L = 100 nm | L = 1,000 nm | No isotopes |
| --- | --- | --- | --- | --- | --- | --- |
| 100 | 6.57 | 1.73 | 3.07 | 4.66 | 6.26 | 6.59 |
| 300 | 2.07 | 1.41 | 1.72 | 1.93 | 2.05 | 2.08 |
| 600 | 1.47 | 1.25 | 1.37 | 1.43 | 1.46 | 1.47 |

#### Convergence

At 300 K, as means over directions in W/(m K):

| Run | Wave vectors | Range of the constants (Å) | As particles | Between branches | Total |
| --- | --- | --- | --- | --- | --- |
| Main | 405 | 4.92 | 1.617 | 0.453 | 2.070 |
| Coarser mesh | 168 | 4.92 | 1.518 | 0.451 | 1.969 |
| Coarser mesh and shorter range | 168 | 4.04 | 1.485 | 0.456 | 1.941 |

The runs' differences give an error bar on the mean at 300 K. Where the finer mesh gives more, what a mesh misses is taken to go as its spacing.

| Source | Arithmetic | Change (W/(m K)) |
| --- | --- | --- |
| Mesh, carried on to an endless one | (2.070 − 1.969)/(∛(405/168) − 1) | 0.296 |
| Range of the constants | 1.941 − 1.969 | −0.028 |

The root of the sum of their squares is 0.297 W/(m K).

A finite mesh misses the longest sound waves, and relaxation times treat collisions that keep the crystal momentum as if they resisted the flow. Both tend to make the value too low, and leaving out four-phonon scattering and defects makes it too high.

### Ordering F3-3

The structure (18 atoms in the primitive cell) is at rest in the potential, and its harmonic constants come from a supercell of 468 atoms.

#### How anharmonic it is

Six supercells were drawn at each temperature from the harmonic phonons' own distribution of displacements, with zero-point motion and without modes under 0.3 THz. The measure is the rms of the force that the harmonic constants miss, over the rms of the whole force. Perturbation theory is taken here to be rough where that passes 0.4.

| T (K) | All atoms | Li | F | Na | Si | Ti |
| --- | --- | --- | --- | --- | --- | --- |
| 100 | 0.196 | 0.337 | 0.206 | 0.279 | 0.154 | 0.176 |
| 300 | 0.275 | 0.442 | 0.281 | 0.407 | 0.193 | 0.245 |
| 600 | 0.393 | 0.598 | 0.408 | 0.524 | 0.238 | 0.310 |

#### Third-order force constants

Each atom of the primitive cell was moved by ±0.03 Å along each axis, together with each atom within 5.09 Å of it, in a supercell of 144 atoms. That took 32,328 supercells. From the force F on a third atom, Φ = −[F(+,+) − F(+,−) − F(−,+) + F(−,−)]/(4h²), where h is the step. The constants were kept for the 21,582 ordered sets of three atoms, the first in the primitive cell, that all lie within that range of one another. They should not depend on the order of the three, and averaging over the orders changed them by 0.46%. They should also sum to zero over any one atom, since moving the whole crystal costs nothing. The cut-off breaks that rule slightly, and restoring it changed them by 0.47%.

#### Widths

A mode decays into two others, or merges with one, at a rate given by the golden rule, and its width is that rate over 2π. The sum runs over a mesh of 360 wave vectors, of which 111 are distinct, with tetrahedra for the conservation of energy. Natural isotopes add a width that doesn't depend on temperature. Widths here are full widths in THz, and a lifetime is τ = 1/(2π × width). These are the optical modes at Γ. The rule fails for a mode that is wider than its frequency, and overstates the isotopes' width in a flat branch. No separate long-range electric term is added to the phonons, so the splitting of longitudinal from transverse optical modes is missing at Γ and rough near it.

| Mode | THz | Width at 100 K | 300 K | 600 K | From isotopes | Lifetime at 300 K (ps) |
| --- | --- | --- | --- | --- | --- | --- |
| 4 | 2.10 | 0.0087 | 0.0396 | 0.0839 | 0.0000 | 4.02 |
| 5 | 2.36 | 0.0082 | 0.0359 | 0.0756 | 0.0001 | 4.42 |
| 6 | 3.11 | 0.0127 | 0.0553 | 0.1163 | 0.0001 | 2.87 |
| 7 | 3.73 | 0.0203 | 0.0879 | 0.1852 | 0.0001 | 1.81 |
| 8 | 3.79 | 0.0188 | 0.0926 | 0.1993 | 0.0000 | 1.72 |
| 9 | 3.85 | 0.0384 | 0.3192 | 0.7303 | 0.0000 | 0.498 |
| 10 | 3.90 | 0.0411 | 0.2576 | 0.5693 | 0.0000 | 0.618 |
| 11 | 3.96 | 0.0292 | 0.1845 | 0.4099 | 0.0000 | 0.863 |
| 12 | 4.09 | 0.0428 | 0.3059 | 0.6915 | 0.0000 | 0.520 |
| 13 | 4.90 | 0.0872 | 0.2994 | 0.6111 | 0.0000 | 0.532 |
| 14 | 5.03 | 0.0535 | 0.2228 | 0.4680 | 0.0000 | 0.714 |
| 15 | 5.25 | 0.0780 | 0.2887 | 0.5983 | 0.0000 | 0.551 |
| 16 | 5.47 | 0.1009 | 0.3770 | 0.7883 | 0.0003 | 0.422 |
| 17 | 5.67 | 0.0734 | 0.2936 | 0.6199 | 0.0000 | 0.542 |
| 18 | 6.13 | 0.0509 | 0.1839 | 0.3817 | 0.0000 | 0.865 |
| 19 | 6.25 | 0.1105 | 0.3844 | 0.7912 | 0.0002 | 0.414 |
| 20 | 6.63 | 0.1157 | 0.6159 | 1.3335 | 0.0082 | 0.255 |
| 21 | 7.11 | 0.1368 | 0.4720 | 0.9705 | 0.0000 | 0.337 |
| 22 | 7.19 | 0.2153 | 0.7803 | 1.6154 | 0.0031 | 0.203 |
| 23 | 7.72 | 0.2202 | 0.9271 | 1.9616 | 0.0356 | 0.165 |
| 24 | 8.11 | 0.0872 | 0.2580 | 0.5244 | 0.0011 | 0.614 |
| 25 | 8.19 | 0.1398 | 0.4736 | 0.9770 | 0.0004 | 0.336 |
| 26 | 8.64 | 0.0797 | 0.2701 | 0.5584 | 0.0002 | 0.589 |
| 27 | 8.84 | 0.2433 | 1.1045 | 2.3442 | 0.0187 | 0.142 |
| 28 | 8.90 | 0.0948 | 0.2639 | 0.5332 | 0.0000 | 0.603 |
| 29 | 9.35 | 0.2588 | 0.9526 | 1.9812 | 0.0148 | 0.165 |
| 30 | 9.94 | 0.1630 | 0.4085 | 0.8065 | 0.0001 | 0.390 |
| 31 | 10.47 | 0.2918 | 0.7761 | 1.5469 | 0.0073 | 0.203 |
| 32 | 10.69 | 0.5719 | 1.3777 | 2.6999 | 0.0000 | 0.116 |
| 33 | 10.96 | 0.8568 | 2.0779 | 4.0716 | 0.0860 | 0.0736 |
| 34 | 11.58 | 0.6599 | 1.5174 | 2.9480 | 0.0275 | 0.103 |
| 35 | 11.89 | 0.6282 | 1.4500 | 2.8232 | 0.0073 | 0.109 |
| 36 | 11.96 | 0.8494 | 1.9164 | 3.7094 | 0.0852 | 0.0795 |
| 37 | 12.53 | 0.8411 | 1.7937 | 3.4315 | 0.0062 | 0.0884 |
| 38 | 12.69 | 0.1830 | 0.3898 | 0.7461 | 0.0019 | 0.406 |
| 39 | 13.22 | 1.0944 | 2.2466 | 4.2667 | 0.0855 | 0.0682 |
| 40 | 14.47 | 0.2183 | 0.4428 | 0.8379 | 0.0013 | 0.358 |
| 41 | 14.75 | 0.1233 | 0.2869 | 0.5692 | 0.0011 | 0.553 |
| 42 | 14.91 | 0.0869 | 0.2386 | 0.4942 | 0.0055 | 0.652 |
| 43 | 14.93 | 0.0982 | 0.2632 | 0.5422 | 0.0006 | 0.603 |
| 44 | 15.13 | 0.0854 | 0.1938 | 0.3784 | 0.0016 | 0.815 |
| 45 | 15.57 | 0.1725 | 0.3673 | 0.7112 | 0.0032 | 0.430 |
| 46 | 16.21 | 0.1533 | 0.3682 | 0.7314 | 0.0000 | 0.432 |
| 47 | 17.75 | 0.2129 | 0.4061 | 0.7547 | 0.0009 | 0.391 |
| 48 | 18.37 | 0.1688 | 0.3097 | 0.5707 | 0.0137 | 0.492 |
| 49 | 18.44 | 0.1435 | 0.2884 | 0.5405 | 0.0082 | 0.536 |
| 50 | 18.97 | 0.0716 | 0.1281 | 0.2344 | 0.0003 | 1.24 |
| 51 | 20.13 | 0.0543 | 0.1091 | 0.2060 | 0.0001 | 1.46 |
| 52 | 22.46 | 0.3659 | 0.5563 | 0.9692 | 0.0111 | 0.281 |
| 53 | 22.67 | 0.0719 | 0.1236 | 0.2226 | 0.0518 | 0.908 |
| 54 | 22.96 | 0.2686 | 0.4053 | 0.7031 | 0.0587 | 0.343 |

Over the whole mesh at 300 K, with the branches numbered by frequency and the means weighted by heat capacity:

| Branch | Mean THz | Heat capacity (kJ/(m³ K)) | Mean speed (km/s) | Mean width (THz) | Particle conductivity (mW/(m K)) |
| --- | --- | --- | --- | --- | --- |
| 1 | 1.62 | 64.0 | 2.480 | 0.0512 | 598.1 |
| 2 | 1.99 | 65.7 | 1.885 | 0.0472 | 448.8 |
| 3 | 2.31 | 65.5 | 1.694 | 0.0576 | 313.2 |
| 4 | 2.62 | 65.4 | 1.307 | 0.0626 | 133.0 |
| 5 | 2.92 | 65.2 | 1.053 | 0.0883 | 68.1 |
| 6 | 3.22 | 65.0 | 0.883 | 0.1094 | 35.4 |
| 7 | 3.51 | 64.7 | 0.900 | 0.1521 | 27.6 |
| 8 | 3.67 | 64.5 | 0.675 | 0.1729 | 12.4 |
| 9 | 3.79 | 64.4 | 0.673 | 0.1797 | 11.6 |
| 10 | 3.90 | 64.3 | 0.632 | 0.2038 | 9.2 |
| 11 | 4.12 | 64.1 | 0.830 | 0.2362 | 11.9 |
| 12 | 4.32 | 63.8 | 0.889 | 0.2269 | 14.2 |
| 13 | 4.80 | 63.3 | 0.684 | 0.2752 | 6.5 |
| 14 | 5.02 | 63.0 | 0.597 | 0.2498 | 6.2 |
| 15 | 5.21 | 62.7 | 0.611 | 0.2857 | 5.6 |
| 16 | 5.45 | 62.4 | 0.571 | 0.3024 | 4.3 |
| 17 | 5.66 | 62.1 | 0.510 | 0.3242 | 3.4 |
| 18 | 5.94 | 61.6 | 0.514 | 0.2953 | 3.4 |
| 19 | 6.26 | 61.1 | 0.541 | 0.3643 | 3.6 |
| 20 | 6.57 | 60.6 | 0.639 | 0.4089 | 4.2 |
| 21 | 6.94 | 60.0 | 0.578 | 0.5591 | 2.3 |
| 22 | 7.30 | 59.4 | 0.371 | 0.8929 | 0.8 |
| 23 | 7.83 | 58.4 | 0.467 | 0.9737 | 0.9 |
| 24 | 8.12 | 57.8 | 0.340 | 0.4529 | 1.0 |
| 25 | 8.36 | 57.3 | 0.378 | 0.3400 | 1.5 |
| 26 | 8.58 | 56.9 | 0.291 | 0.4248 | 0.7 |
| 27 | 8.72 | 56.6 | 0.305 | 0.6208 | 0.6 |
| 28 | 8.88 | 56.3 | 0.336 | 0.8103 | 1.0 |
| 29 | 9.37 | 55.3 | 0.338 | 1.0466 | 0.4 |
| 30 | 9.82 | 54.3 | 0.578 | 0.4716 | 2.3 |
| 31 | 10.34 | 53.1 | 0.439 | 1.0689 | 0.7 |
| 32 | 10.84 | 52.0 | 0.346 | 1.7172 | 0.3 |
| 33 | 11.17 | 51.2 | 0.288 | 0.9329 | 0.3 |
| 34 | 11.63 | 50.2 | 0.602 | 1.1912 | 1.0 |
| 35 | 11.97 | 49.4 | 0.438 | 1.2428 | 0.6 |
| 36 | 12.34 | 48.5 | 0.644 | 1.6056 | 0.9 |
| 37 | 12.65 | 47.7 | 0.214 | 1.5789 | 0.1 |
| 38 | 12.90 | 47.1 | 0.680 | 1.5858 | 1.0 |
| 39 | 13.34 | 46.1 | 0.579 | 1.8863 | 0.5 |
| 40 | 14.38 | 43.5 | 0.228 | 0.4168 | 0.3 |
| 41 | 14.67 | 42.8 | 0.452 | 0.2678 | 2.2 |
| 42 | 14.88 | 42.3 | 0.320 | 0.2301 | 1.2 |
| 43 | 15.17 | 41.6 | 0.471 | 0.3908 | 1.5 |
| 44 | 15.41 | 41.0 | 0.694 | 0.3597 | 3.4 |
| 45 | 15.68 | 40.3 | 0.615 | 0.3768 | 2.5 |
| 46 | 15.93 | 39.7 | 0.642 | 0.3747 | 2.8 |
| 47 | 18.07 | 34.6 | 1.238 | 0.3523 | 9.8 |
| 48 | 18.71 | 33.1 | 0.728 | 0.2821 | 4.8 |
| 49 | 18.96 | 32.5 | 0.552 | 0.2788 | 2.5 |
| 50 | 19.61 | 31.0 | 1.725 | 0.2953 | 21.4 |
| 51 | 20.22 | 29.7 | 0.419 | 0.1231 | 5.0 |
| 52 | 22.57 | 24.7 | 0.976 | 0.2635 | 7.2 |
| 53 | 23.22 | 23.5 | 1.433 | 0.3638 | 10.1 |
| 54 | 24.08 | 21.8 | 1.754 | 0.2829 | 15.0 |

The heat capacity comes to 2.81 MJ/(m³ K), and the last column to 1.83 W/(m K). The mean mode moves at 0.72 km/s and has a width of 0.51 THz, against a mean spacing between branches of 24.66/54 = 0.46 THz. Weighted by the particle conductivity, the median speed is 2.85 km/s, the median lifetime 3.3 ps and the median mean free path 9.3 nm.

#### The conductivity

Conductivities are in W/(m K). x, y and z are the Cartesian axes in which the conventional cell's unit vectors are a = (1.000, 0.000, 0.000), b = (0.000, 1.000, 0.000), c = (−0.460, 0.000, 0.888).

| T (K) | xx | yy | zz | yz | xz | xy | Mean as particles | Mean between branches | Mean in total | Width ÷ frequency, capped at 100%, mean by heat capacity |
| --- | --- | --- | --- | --- | --- | --- | --- | --- | --- | --- |
| 50 | 27.808 | 26.135 | 25.459 | 0.000 | −3.356 | 0.000 | 26.439 | 0.029 | 26.467 | 0.3% |
| 100 | 7.736 | 7.489 | 7.712 | 0.000 | −0.838 | 0.000 | 7.507 | 0.139 | 7.646 | 1.3% |
| 150 | 4.405 | 4.287 | 4.456 | 0.000 | −0.448 | 0.000 | 4.124 | 0.259 | 4.383 | 2.6% |
| 200 | 3.203 | 3.151 | 3.287 | 0.000 | −0.331 | 0.000 | 2.861 | 0.353 | 3.213 | 3.8% |
| 300 | 2.256 | 2.279 | 2.382 | 0.000 | −0.257 | 0.000 | 1.827 | 0.479 | 2.306 | 5.8% |
| 400 | 1.854 | 1.917 | 2.000 | 0.000 | −0.228 | 0.000 | 1.367 | 0.557 | 1.924 | 7.7% |
| 500 | 1.628 | 1.715 | 1.782 | 0.000 | −0.210 | 0.000 | 1.098 | 0.611 | 1.709 | 9.6% |
| 600 | 1.483 | 1.585 | 1.640 | 0.000 | −0.195 | 0.000 | 0.919 | 0.650 | 1.569 | 11.4% |
| 750 | 1.343 | 1.458 | 1.498 | 0.000 | −0.179 | 0.000 | 0.739 | 0.694 | 1.433 | 14.2% |
| 900 | 1.253 | 1.376 | 1.404 | 0.000 | −0.166 | 0.000 | 0.618 | 0.726 | 1.344 | 17.1% |

At 300 K the principal values are 2.05, 2.28 and 2.58, and the terms between branches give 21% of the mean. From 300 to 600 K the mean goes as T to the power −0.56, where particles with a classical heat capacity would give −1. The value at 50 K hangs on few modes, and is the least sure.

With the heat capacity C, the mean conductivity gives the diffusivity κ/C, which sets how fast a change of temperature spreads, and the effusivity √(κC), which sets how much heat a surface takes up.

| T (K) | κ (W/(m K)) | C (MJ/(m³ K)) | Diffusivity (mm²/s) | Effusivity (W √s/(m² K)) |
| --- | --- | --- | --- | --- |
| 100 | 7.65 | 1.24 | 6.15 | 3080 |
| 300 | 2.31 | 2.81 | 0.820 | 2550 |
| 600 | 1.57 | 3.34 | 0.469 | 2290 |

#### Which phonons carry it

| Frequency (THz) | Particle conductivity at 300 K (mW/(m K)) |
| --- | --- |
| 0.00 to 1.23 | 449.4 |
| 1.23 to 2.47 | 911.9 |
| 2.47 to 3.70 | 273.6 |
| 3.70 to 4.93 | 57.0 |
| 4.93 to 6.17 | 21.8 |
| 6.17 to 7.40 | 9.8 |
| 7.40 to 8.63 | 4.2 |
| 8.63 to 9.86 | 3.4 |
| 9.86 to 11.10 | 1.9 |
| 11.10 to 12.33 | 2.3 |
| 12.33 to 13.56 | 2.1 |
| 13.56 to 14.80 | 2.7 |
| 14.80 to 16.03 | 10.4 |
| 16.03 to 17.26 | 0.8 |
| 17.26 to 18.50 | 10.1 |
| 18.50 to 19.73 | 21.8 |
| 19.73 to 20.96 | 11.6 |
| 20.96 to 22.20 | 0.1 |
| 22.20 to 23.43 | 14.4 |
| 23.43 to 24.66 | 17.7 |

| Mean free path up to (nm) | Share of the particle conductivity |
| --- | --- |
| 0.12 | 0.4% |
| 0.24 | 1.2% |
| 0.48 | 3.4% |
| 0.96 | 8.1% |
| 1.9 | 13.1% |
| 3.9 | 20.1% |
| 7.7 | 40.8% |
| 15 | 68.7% |
| 31 | 87.3% |
| 62 | 96.5% |

Walls a distance L apart add a rate of about v/L to each mode. This is the mean conductivity with them, taking the terms between branches as unchanged, beside that of an isotopically pure crystal.

| T (K) | Large crystal | L = 10 nm | L = 30 nm | L = 100 nm | L = 1,000 nm | No isotopes |
| --- | --- | --- | --- | --- | --- | --- |
| 100 | 7.65 | 1.76 | 3.17 | 4.99 | 7.14 | 7.67 |
| 300 | 2.31 | 1.44 | 1.81 | 2.10 | 2.28 | 2.31 |
| 600 | 1.57 | 1.28 | 1.43 | 1.52 | 1.56 | 1.57 |

#### Convergence

At 300 K, as means over directions in W/(m K):

| Run | Wave vectors | Range of the constants (Å) | As particles | Between branches | Total |
| --- | --- | --- | --- | --- | --- |
| Main | 360 | 5.09 | 1.827 | 0.479 | 2.306 |
| Coarser mesh | 168 | 5.09 | 1.690 | 0.477 | 2.167 |
| Coarser mesh and shorter range | 168 | 4.18 | 1.510 | 0.483 | 1.993 |

The runs' differences give an error bar on the mean at 300 K. Where the finer mesh gives more, what a mesh misses is taken to go as its spacing.

| Source | Arithmetic | Change (W/(m K)) |
| --- | --- | --- |
| Mesh, carried on to an endless one | (2.306 − 2.167)/(∛(360/168) − 1) | 0.481 |
| Range of the constants | 1.993 − 2.167 | −0.174 |

The root of the sum of their squares is 0.512 W/(m K).

A finite mesh misses the longest sound waves, and relaxation times treat collisions that keep the crystal momentum as if they resisted the flow. Both tend to make the value too low, and leaving out four-phonon scattering and defects makes it too high.

### The polymorph's values

| T (K) | Mean over directions (W/(m K)) | Share from coherence between branches | Spread among orderings |
| --- | --- | --- | --- |
| 100 | 6.87 | 2% | 0.48 |
| 200 | 2.92 | 11% | 0.18 |
| 300 | 2.14 | 22% | 0.11 |
| 600 | 1.49 | 42% | 0.046 |
| 900 | 1.30 | 55% | 0.030 |

At 300 K the mean is 2.1 ± 0.4 W/(m K). That bar is the mean's alone, and covers the mesh and the range of the third-order constants, but those constants weren't tested against DFT for ordering S20 or ordering F3-3. It doesn't cover the harmonic supercell's size, four-phonon scattering, the shift of frequencies with temperature or defects, which may matter more.

At 300 K ordering S20 conducts 1.42, 2.22 and 2.57 W/(m K) along its conventional axes a, b and c. Half of its particle part comes from mean free paths under 7.0 nm, and grains of 30 nm would bring the average over the orderings down to 1.75 W/(m K).

The error bar is the weighted mean of the orderings' own, which are 0.297 for ordering S20 and 0.512 for ordering F3-3. With the force constants interpolated between the supercell's own wave vectors, ordering S20 has imaginary modes down to 1.13i THz, which are left out of any sum that meets them. At q = (−1/2, 0, 0) in the conventional cell's reciprocal axes, interpolation gives 1.13i THz, and a supercell that holds that wave vector gives 1.96 THz. So that mode is an artefact of the interpolation. False softness tends to overstate the atoms' thermal motion, and makes other values that hang on the lowest modes less sure. With the force constants interpolated between the supercell's own wave vectors, ordering F3-3 has imaginary modes down to 0.85i THz, which are left out of any sum that meets them. At q = (0, 0, −1/5) in the conventional cell's reciprocal axes, interpolation gives 0.85i THz, and a supercell that holds that wave vector gives 1.23 THz. So that mode is an artefact of the interpolation. False softness tends to overstate the atoms' thermal motion, and makes other values that hang on the lowest modes less sure. For Li in ordering S20 41% of the rms force isn't harmonic at 300 K, so that element's motion is rough from there. For Li in ordering F3-3 44% of the rms force isn't harmonic at 300 K, so that element's motion is rough from there. No separate long-range electric term is added to the phonons, so the splitting of longitudinal from transverse optical modes is missing at Γ and rough near it. The values are for a perfect crystal, and assume that the phase survives at each temperature.

The mesh misses the longest sound waves, which its part of the bar doesn't cover. In other structures that left the conductivity too low as a rule, most of all when cold. The Lorentzian lines also overstate the terms between branches, by up to 2% of the mean at 300 K in a rough test with damped oscillators, and by more when hot.

